# Simulated properties of Pd2SCl6, polymorph S1

The nominal charges in Pd2SCl6 are Pd +4, S -2 and Cl -1. A structure search gave the polymorphs and their orderings their names. “The learned potential” is the interatomic potential of that search. Our DFT code, like VASP, is a plane-wave DFT code. These logs supplement a report on the compound, whose other calculations supply the inputs that aren't derived here.

S1, an ordered state, as relaxed in r²SCAN+rVV10 with no U, in fractional coordinates:
P-1; a 7.480, b 7.834, c 8.064, α 98.8, β 97.5, γ 94.8
Pd 2i 0.156 0.676 0.712
Pd 1d 0.500 0.000 0.000
Pd 1a 0.000 0.000 0.000
S 2i 0.803 0.602 0.296
Cl 2i 0.452 0.349 0.668
Cl 2i 0.144 0.439 0.331
Cl 2i 0.209 0.389 0.958
Cl 2i 0.746 0.123 0.897
Cl 2i 0.931 0.042 0.275
Cl 2i 0.460 0.786 0.762
Pd has 4 S/Cl at 2.22–2.35 Å; S–Cl contacts of 2.02–2.05 Å.
By those neighbours, the Pd polyhedra share corners with one another and form chains. All the bonds between cations and anions together form isolated groups and chains.

A calculation below may use another cell or other axes, or relax the structure again.

## Magnetism of Pd2SCl6, polymorph S1

These runs look for the magnetic ground state. They fix a Hubbard U, try several fillings of the open shells, and go on to compare spin orders where there are any to compare.

Starting structure, polymorph S1, as r²SCAN+rVV10 relaxed it
atoms  volume (Å³ an atom)
18     25.575

Our DFT code, linear response in r²SCAN+U, polymorph S1, in a first state, with U in = Pd 4.0 eV, cell repeated 1×1×1
Crystal: 18 atoms, lattice volume = 460.347 Å³
Pd (atom 14 and its equivalents): n₀ = 9.0390, χ₀ = -0.1663 eV⁻¹, χ = -0.0944 eV⁻¹, U = 4.576 eV
Pd (atom 16 and its equivalents): n₀ = 8.9775, χ₀ = -0.1613 eV⁻¹, χ = -0.0970 eV⁻¹, U = 4.100 eV
Pd (atom 17 and its equivalents): n₀ = 8.9774, χ₀ = -0.1622 eV⁻¹, χ = -0.0973 eV⁻¹, U = 4.110 eV

U by element, polymorph S1. The U used comes from the state before the last search, as the mean over that element's sites, and the last column is how far it moves when recalculated in that search's lowest state
element  U used (eV)  from             change (eV)
Pd       4.34         linear response  no usable value

Occupation-matrix control in r²SCAN+U, polymorph S1, Pd with 6 electrons: 9 of 9 starts converged (the shell has 5 high-spin fillings), and the lowest 9 are listed
start                         above lowest (eV an ion)  gap (eV)  moments (μB)
↑ z2 xz yz x2-y2 xy, ↓ xz     0.0000                    2.12      Pd |m| 0.00 to 0.00
↑ z2 xz yz x2-y2 xy, ↓ z2     0.0000                    2.12      Pd |m| 0.00 to 0.00
↑ z2 xz yz x2-y2 xy, ↓ x2-y2  0.0000                    2.12      Pd |m| 0.00 to 0.00
↑ z2 xz yz xy, ↓ xz yz        0.0000                    2.12      Pd |m| 0.00 to 0.00
↑ z2 xz yz xy, ↓ xz xy        0.0000                    2.12      Pd |m| 0.00 to 0.00
↑ xz yz xy, ↓ xz yz xy        0.0000                    2.12      Pd |m| 0.00 to 0.00
↑ z2 xz yz, ↓ z2 xz yz        0.0000                    2.12      Pd |m| 0.00 to 0.00
↑ z2 xz yz x2-y2 xy, ↓ xy     0.3505                    0.36      Pd |m| 0.00 to 1.24
↑ z2 xz yz x2-y2 xy, ↓ yz     0.3864                    0.24      Cl |m| 0.00 to 0.15 Pd |m| 0.01 to 1.21

Our DFT code, U-ramping in r²SCAN+U, polymorph S1 (some columns)
ramp step   1: up U = 0.0000 eV  F+E_penalty+E_count = -42766.39340973 eV  (n_scf = 23, accepted)
ramp step   2: up U = 0.2500 eV  F+E_penalty+E_count = -42766.06710920 eV  (n_scf = 10, accepted)
ramp step   3: up U = 0.5000 eV  F+E_penalty+E_count = -42765.74306267 eV  (n_scf = 10, accepted)
ramp step   4: up U = 1.0000 eV  F+E_penalty+E_count = -42765.10132303 eV  (n_scf = 11, accepted)
ramp step   5: up U = 1.5000 eV  F+E_penalty+E_count = -42764.46743376 eV  (n_scf = 11, accepted)
ramp step   6: up U = 2.2500 eV  F+E_penalty+E_count = -42763.52987836 eV  (n_scf = 11, accepted)
ramp step   7: up U = 3.0000 eV  F+E_penalty+E_count = -42762.60656258 eV  (n_scf = 11, accepted)
ramp step   8: up U = 3.7500 eV  F+E_penalty+E_count = -42761.69587406 eV  (n_scf = 11, accepted)
ramp step   9: up U = 4.3400 eV  F+E_penalty+E_count = -42760.98745353 eV  (n_scf = 10, accepted)

The routes to the ground state at that U, polymorph S1. Each is named for its start, which the run is free to leave. The fillings tried have the nominal charge's count of electrons, or one within an electron of it. Where none of them beat the state that the search began with, an element's lowest filling is that state's
route                          E (eV)        gap (eV)  moments (μB)
lowest of all                  -42760.98745  2.12      Pd +0.00,+0.00,-0.00,-0.00
each element's lowest filling  -42760.98745  2.12      Pd +0.00,+0.00,+0.00,+0.00
Our code's search              -42760.98745  2.12      Pd +0.00,+0.00,+0.00,+0.00
U-ramping                      -42760.98745  2.12      Pd -0.00,-0.00,+0.00,+0.00

### Limits

An order is the lowest only among the collinear ones that were tried, and on the one state of the open shells that they started from. Any temperature is for classical spins with fitted couplings. For an open f shell that isn't half filled, those leave out the shell's large anisotropy, and the temperature is no prediction.

## Charges and bonding of Pd2SCl6 in polymorph S1

It is one ordered structure, in space group P-1.

Bader's analysis divides space at the surfaces across which the electron density has no gradient, so that each nucleus has a basin. The basins were found in the density of all electrons, rebuilt from the projector-augmented waves, with the weights of Yu and Trinkle in critic2. The smooth valence density was then added up in them, since a grid can't resolve the cusps at the nuclei.

The cell has 18 atoms, and these vectors in Å, which fix the axes x, y and z and all fractional coordinates: a₁ = (7.4802, -0.0182, 0.0298); a₂ = (-0.6371, 7.8076, 0.0446); a₃ = (-1.0874, -1.3765, 7.8712). The density is that of r²SCAN+rVV10 in VASP at 600 eV, on a 3×3×3 mesh of k-points, and is tabulated on a grid of 108×120×120 points.

```
       N       E                     dE             d eps       ncg     rms          rms(c)
DAV:   1    -0.178950354851E+03   -0.17895E+03   -0.42210E+00  3841   0.119E+01    0.344E+00
DAV:   2    -0.178902437190E+03    0.47918E-01   -0.29699E-01  4248   0.673E+00    0.207E+00
DAV:   3    -0.178903275398E+03   -0.83821E-03   -0.81736E-02  4361   0.298E+00    0.104E+00
DAV:   4    -0.178905778548E+03   -0.25032E-02   -0.14352E-02  4472   0.720E-01    0.358E-01
DAV:   5    -0.178905887619E+03   -0.10907E-03   -0.22337E-03  4477   0.434E-01    0.131E-01
DAV:   6    -0.178905853062E+03    0.34557E-04   -0.46165E-04  4368   0.202E-01    0.837E-02
DAV:   7    -0.178905863117E+03   -0.10055E-04   -0.11131E-04  4182   0.640E-02    0.315E-02
DAV:   8    -0.178905863027E+03    0.90426E-07   -0.93354E-06  1960   0.423E-02
   1 F= -.17890586E+03 E0= -.17890586E+03  d E =-.102612E-37
```

This is critic2's table, with the atoms in order of atomic number. Volumes are in bohr³, each of 0.14818 Å³. The last column has the valence electrons in each basin, and the columns cp, ncp and mult, which label the sites, aren't used. Nor are Pop and Lap, the sums of the whole density and its Laplacian, which the cusps spoil.

```
* Integrated atomic properties
# Integrable properties 1 to 4
# Id   cp   ncp   Name  Z   mult     Volume            Pop             Lap          electrons
  1    1    1      S    16  --   1.20804514E+02  1.50015205E+01 -5.07502048E-01  5.41514430E+00
  2    2    1      S    16  --   1.20804514E+02  1.50015205E+01 -5.07502048E-01  5.41514430E+00
  3    3    2      Cl   17  --   2.12562516E+02  1.78892995E+01 -7.37841274E+00  7.17562358E+00
  4    4    3      Cl   17  --   1.89916332E+02  1.70351870E+01 -1.95059163E-01  7.44956975E+00
  5    5    4      Cl   17  --   1.85179653E+02  1.69611872E+01  4.31780811E+00  7.18768411E+00
  6    6    4      Cl   17  --   1.85179653E+02  1.69611872E+01  4.31780811E+00  7.18768411E+00
  7    7    5      Cl   17  --   1.91133982E+02  1.69552055E+01  4.50044354E+00  7.35562486E+00
  8    8    5      Cl   17  --   1.91133982E+02  1.69552055E+01  4.50044353E+00  7.35562486E+00
  9    9    3      Cl   17  --   1.89916332E+02  1.70351870E+01 -1.95059162E-01  7.44956975E+00
  10   10   2      Cl   17  --   2.12562516E+02  1.78892995E+01 -7.37841090E+00  7.17562358E+00
  11   11   6      Cl   17  --   2.03782100E+02  1.73828364E+01 -3.90883042E+01  7.38508757E+00
  12   12   7      Cl   17  --   1.96053431E+02  1.68059348E+01  2.44746839E+00  7.35521167E+00
  13   13   6      Cl   17  --   2.03782100E+02  1.73828364E+01 -3.90883043E+01  7.38508757E+00
  14   14   7      Cl   17  --   1.96053431E+02  1.68059348E+01  2.44747144E+00  7.35521167E+00
  15   15   8      Pd   46  --   1.25763314E+02  4.41639583E+01  7.14096375E-01  1.73694349E+01
  16   16   8      Pd   46  --   1.25763314E+02  4.41639583E+01  7.14096375E-01  1.73694349E+01
  17   17   9      Pd   46  --   1.32642456E+02  3.00320783E+02 -8.33421995E+00  1.73073191E+01
  18   18   10     Pd   46  --   1.23544787E+02  3.00317821E+02  7.87131387E+01  1.73059214E+01
------------------------------------------------------------------------------------------------
  Sum                            3.10657893E+03  9.25028862E+02 -3.06202708E-09  1.68000002E+02
```

critic2 took 6.3 s, reading the grids included, with 16 threads (Intel(R) Xeon(R) Processor).

The basins hold 168.000 of the cell's 168 valence electrons, and fill 460.35 of its 460.35 Å³. An atom's charge is the valence count that the calculation gives it, less the electrons N in its basin. Its radius is that of a sphere of the basin's volume.

| Site | Atoms | Fractional position | Valence | N | Charge (e) | Volume (Å³) | Radius (Å) |
| --- | --- | --- | --- | --- | --- | --- | --- |
| Pd1 | 2 | 0.156 0.676 0.712 | 18 | 17.369 | +0.631 | 18.64 | 1.64 |
| Pd2 | 1 | 0.500 0.000 0.000 | 18 | 17.307 | +0.693 | 19.66 | 1.67 |
| Pd3 | 1 | 0.000 0.000 0.000 | 18 | 17.306 | +0.694 | 18.31 | 1.63 |
| S | 2 | 0.803 0.602 0.296 | 6 | 5.415 | +0.585 | 17.90 | 1.62 |
| Cl1 | 2 | 0.452 0.349 0.668 | 7 | 7.176 | -0.176 | 31.50 | 1.96 |
| Cl2 | 2 | 0.144 0.439 0.331 | 7 | 7.450 | -0.450 | 28.14 | 1.89 |
| Cl3 | 2 | 0.209 0.389 0.958 | 7 | 7.188 | -0.188 | 27.44 | 1.87 |
| Cl4 | 2 | 0.746 0.123 0.897 | 7 | 7.356 | -0.356 | 28.32 | 1.89 |
| Cl5 | 2 | 0.931 0.042 0.275 | 7 | 7.385 | -0.385 | 30.20 | 1.93 |
| Cl6 | 2 | 0.460 0.786 0.762 | 7 | 7.355 | -0.355 | 29.05 | 1.91 |

For an error bar the charges were found again in r²SCAN with lighter settings: 500 eV, a 2×2×2 mesh, a grid of 90×96×96 points and no rVV10.

```
* Integrated atomic properties
# Integrable properties 1 to 4
# Id   cp   ncp   Name  Z   mult     Volume            Pop             Lap          electrons
  1    1    1      S    16  --   1.20566054E+02  1.49980736E+01  3.31623496E-02  5.40905320E+00
  2    2    1      S    16  --   1.20566054E+02  1.49980736E+01  3.31623492E-02  5.40905320E+00
  3    3    2      Cl   17  --   2.12711169E+02  1.65698558E+01  5.85229714E+00  7.17805736E+00
  4    4    3      Cl   17  --   1.90185466E+02  1.90665121E+01  1.33695665E+00  7.45364662E+00
  5    5    4      Cl   17  --   1.85056537E+02  1.70755954E+01  2.06949079E+01  7.18936710E+00
  6    6    4      Cl   17  --   1.85056537E+02  1.70755954E+01  2.06949079E+01  7.18936710E+00
  7    7    5      Cl   17  --   1.91502311E+02  1.88435955E+01 -9.97767677E+00  7.35897918E+00
  8    8    5      Cl   17  --   1.91502311E+02  1.88435955E+01 -9.97767677E+00  7.35897918E+00
  9    9    3      Cl   17  --   1.90185466E+02  1.90665121E+01  1.33695665E+00  7.45364662E+00
  10   10   2      Cl   17  --   2.12711169E+02  1.65698558E+01  5.85229829E+00  7.17805736E+00
  11   11   6      Cl   17  --   2.03460460E+02  1.71072224E+01  1.20750805E+02  7.38577215E+00
  12   12   7      Cl   17  --   1.96175463E+02  1.67288742E+01 -1.56786619E+01  7.35612627E+00
  13   13   6      Cl   17  --   2.03460460E+02  1.71072224E+01  1.20750805E+02  7.38577215E+00
  14   14   7      Cl   17  --   1.96175463E+02  1.67288742E+01 -1.56786602E+01  7.35612627E+00
  15   15   8      Pd   46  --   1.25516910E+02  4.47987116E+01 -3.87074259E+00  1.73653227E+01
  16   16   8      Pd   46  --   1.25516910E+02  4.47987116E+01 -3.87074259E+00  1.73653227E+01
  17   17   9      Pd   46  --   1.32825846E+02  5.25906802E+02 -1.29840206E+01  1.73053632E+01
  18   18   10     Pd   46  --   1.23404337E+02  5.25899697E+02 -2.25298077E+02  1.73019923E+01
------------------------------------------------------------------------------------------------
  Sum                            3.10657893E+03  1.38218338E+03 -2.63432298E-09  1.68000005E+02
```

critic2 took 2.5 s, reading the grids included, with 16 threads (AMD EPYC).

Then they were found with those settings in the hybrid HSE06.

```
       N       E                     dE             d eps       ncg     rms          rms(c)
DAV:   1    -0.630152235867E+02   -0.63015E+02   -0.21117E+00  2074   0.124E+01    0.323E+00
DAV:   2    -0.630951084481E+02   -0.79885E-01   -0.43978E-01  2380   0.432E+00    0.264E+00
DAV:   3    -0.630960452542E+02   -0.93681E-03   -0.27667E-02  2502   0.927E-01    0.243E+00
DAV:   4    -0.630938014682E+02    0.22438E-02   -0.30295E-03  1722   0.398E-01    0.185E+00
DAV:   5    -0.630924303920E+02    0.13711E-02   -0.70922E-04   908   0.277E-01    0.141E+00
DAV:   6    -0.630917464835E+02    0.68391E-03   -0.78963E-04   876   0.216E-01    0.107E+00
DAV:   7    -0.630914645999E+02    0.28188E-03   -0.73069E-04   918   0.196E-01    0.800E-01
DAV:   8    -0.630913360995E+02    0.12850E-03   -0.38936E-04   842   0.195E-01    0.598E-01
DAV:   9    -0.630912935453E+02    0.42554E-04   -0.36339E-04   840   0.146E-01    0.445E-01
DAV:  10    -0.630912828135E+02    0.10732E-04   -0.22265E-04   834   0.158E-01    0.330E-01
DAV:  11    -0.630912862909E+02   -0.34774E-05   -0.18082E-04   824   0.107E-01    0.243E-01
DAV:  12    -0.630912942813E+02   -0.79903E-05   -0.11718E-04   820   0.114E-01    0.180E-01
DAV:  13    -0.630913017230E+02   -0.74417E-05   -0.83772E-05   814   0.772E-02    0.132E-01
DAV:  14    -0.630913085293E+02   -0.68064E-05   -0.56924E-05   806   0.768E-02
   1 F= -.63091309E+02 E0= -.63091309E+02  d E =-.252343E-57
```

```
* Integrated atomic properties
# Integrable properties 1 to 4
# Id   cp   ncp   Name  Z   mult     Volume            Pop             Lap          electrons
  1    1    1      S    16  --   1.20055614E+02  1.49821134E+01 -3.29408557E-03  5.39328672E+00
  2    2    1      S    16  --   1.20055613E+02  1.49821134E+01 -3.29297063E-03  5.39328669E+00
  3    3    2      Cl   17  --   2.12961151E+02  1.65711773E+01  6.26057753E+00  7.17960959E+00
  4    4    3      Cl   17  --   1.90771394E+02  1.90802761E+01  1.22882140E+00  7.46743521E+00
  5    5    4      Cl   17  --   1.85358884E+02  1.70760250E+01  2.34092216E+01  7.18997981E+00
  6    6    4      Cl   17  --   1.85358884E+02  1.70760250E+01  2.34092177E+01  7.18997984E+00
  7    7    5      Cl   17  --   1.91789151E+02  1.88498234E+01 -1.10492534E+01  7.36533143E+00
  8    8    5      Cl   17  --   1.91789150E+02  1.88498234E+01 -1.10492494E+01  7.36533141E+00
  9    9    3      Cl   17  --   1.90771393E+02  1.90802761E+01  1.22882241E+00  7.46743515E+00
  10   10   2      Cl   17  --   2.12961151E+02  1.65711772E+01  6.26057839E+00  7.17960961E+00
  11   11   6      Cl   17  --   2.03681140E+02  1.71120028E+01  1.16482508E+02  7.39064428E+00
  12   12   7      Cl   17  --   1.96395911E+02  1.67357849E+01 -1.78302252E+01  7.36308576E+00
  13   13   6      Cl   17  --   2.03681139E+02  1.71120028E+01  1.16482525E+02  7.39064427E+00
  14   14   7      Cl   17  --   1.96395911E+02  1.67357849E+01 -1.78302212E+01  7.36308577E+00
  15   15   8      Pd   46  --   1.24884034E+02  4.47967295E+01 -3.80387182E+00  1.73630204E+01
  16   16   8      Pd   46  --   1.24884029E+02  4.47967289E+01 -3.80387124E+00  1.73630204E+01
  17   17   9      Pd   46  --   1.31944296E+02  5.25898153E+02 -9.69891961E+00  1.72883397E+01
  18   18   10     Pd   46  --   1.22840078E+02  5.25892796E+02 -2.19690074E+02  1.72868785E+01
------------------------------------------------------------------------------------------------
  Sum                            3.10657893E+03  1.38219881E+03 -1.46786761E-09  1.68000004E+02
```

The error bar is the root of the sum of the squares of the two changes in each element's mean. It covers the settings and the choice between these two functionals, and not the choice of how to divide space.

| Element | First run (e) | Lighter settings (e) | HSE06 (e) | ± |
| --- | --- | --- | --- | --- |
| Pd | +0.662 | +0.665 | +0.675 | 0.010 |
| S | +0.585 | +0.591 | +0.607 | 0.017 |
| Cl | -0.318 | -0.320 | -0.326 | 0.006 |

Hirshfeld's rule divides space otherwise. It shares the density at each point among the atoms in proportion to their free, neutral densities, and usually gives smaller charges. Here it was applied to the smooth valence density of the first run.

```
* Integrated atomic properties
# Integrable properties 1 to 4
# Id   cp   ncp   Name  Z   mult     Volume            Pop             Lap          electrons
  1    1    1      S    16  --   1.48117689E+02  1.54212542E+01  1.31015832E+00  5.83858221E+00
  2    2    1      S    16  --   1.48117689E+02  1.54212542E+01  1.31015832E+00  5.83858221E+00
  3    3    2      Cl   17  --   2.05889891E+02  1.77134374E+01 -3.42653236E-01  6.99880989E+00
  4    4    3      Cl   17  --   1.72864788E+02  1.68406279E+01 -2.22547076E-01  7.25598515E+00
  5    5    4      Cl   17  --   1.77893478E+02  1.68055954E+01 -3.06410398E-01  7.03137413E+00
  6    6    4      Cl   17  --   1.77893478E+02  1.68055954E+01 -3.06410398E-01  7.03137413E+00
  7    7    5      Cl   17  --   1.79629453E+02  1.67740426E+01  2.58780977E-01  7.17621382E+00
  8    8    5      Cl   17  --   1.79629453E+02  1.67740426E+01  2.58780977E-01  7.17621382E+00
  9    9    3      Cl   17  --   1.72864788E+02  1.68406279E+01 -2.22547076E-01  7.25598515E+00
  10   10   2      Cl   17  --   2.05889891E+02  1.77134374E+01 -3.42653236E-01  6.99880989E+00
  11   11   6      Cl   17  --   1.89823791E+02  1.71882357E+01  9.20691426E-02  7.19212198E+00
  12   12   7      Cl   17  --   1.84056532E+02  1.66352581E+01  1.73264404E-01  7.18622770E+00
  13   13   6      Cl   17  --   1.89823791E+02  1.71882357E+01  9.20691427E-02  7.19212198E+00
  14   14   7      Cl   17  --   1.84056532E+02  1.66352581E+01  1.73264404E-01  7.18622770E+00
  15   15   8      Pd   46  --   1.45976469E+02  4.44629504E+01 -4.47961466E-01  1.76638112E+01
  16   16   8      Pd   46  --   1.45976469E+02  4.44629504E+01 -4.47961466E-01  1.76638112E+01
  17   17   9      Pd   46  --   1.54721829E+02  3.00672593E+02 -5.32561684E-01  1.76556402E+01
  18   18   10     Pd   46  --   1.43352917E+02  3.00673466E+02 -4.96839648E-01  1.76581097E+01
------------------------------------------------------------------------------------------------
  Sum                            3.10657893E+03  9.25028862E+02  3.18247206E-10  1.68000002E+02
```

critic2 took 8.8 s, reading the grids included, with 16 threads (Intel(R) Xeon(R) Processor).

| Element | Valence | Mean N | Hirshfeld charge (e) | Bader charge (e) |
| --- | --- | --- | --- | --- |
| Pd | 18 | 17.660 | +0.340 | +0.662 |
| S | 6 | 5.839 | +0.161 | +0.585 |
| Cl | 7 | 7.140 | -0.140 | -0.318 |

The nominal charges are oxidation states that were assumed with the composition, and not calculated, so they need not be this structure's. Against them the mean Bader charges are Pd +0.66 for +4 (17%), S +0.58 for -2 (the opposite sign) and Cl -0.32 for -1 (32%).

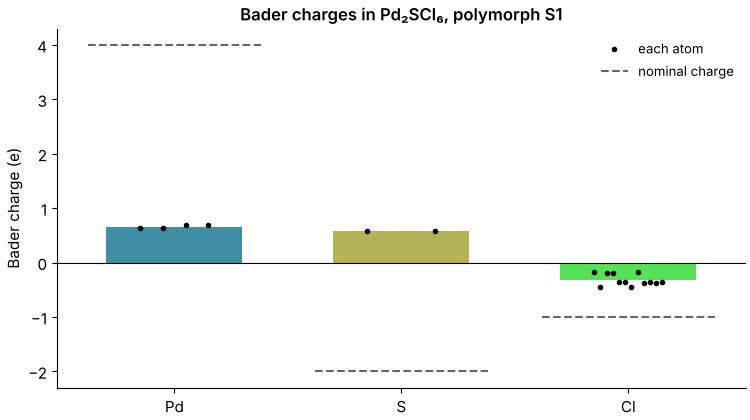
The Bader charge of each atom (dots) and each element's mean (bars), with the assumed nominal charges (dashed).

Neighbours are pairs with no third atom in the sphere that they span, and within 1.2 times either atom's nearest distance, with each distance scaled by the two covalent radii. A contact with under a fifth of the density of the densest one between the same elements is left out, as is one whose line dips twice. Along each pair's straight line the density of all electrons was interpolated, and its least value found. That lies close to the bond critical point of an unbent bond. It is low where closed shells touch, and higher where electrons are shared. Its place divides the distance into two radii.

| Pair | Distance (Å) | In the cell | Least density (e/Å³) | First radius (Å) | Second radius (Å) |
| --- | --- | --- | --- | --- | --- |
| S–Cl1 | 2.021 | 2 | 1.079 | 0.95 | 1.07 |
| S–Cl3 | 2.046 | 2 | 1.033 | 0.96 | 1.08 |
| Pd1–S | 2.220 | 2 | 0.808 | 1.09 | 1.13 |
| Pd2–Cl4 | 2.312 | 2 | 0.599 | 1.11 | 1.20 |
| Pd1–Cl2 | 2.313 | 2 | 0.608 | 1.11 | 1.20 |
| Pd2–Cl6 | 2.314 | 2 | 0.599 | 1.11 | 1.20 |
| Pd3–Cl4 | 2.318 | 2 | 0.592 | 1.11 | 1.21 |
| Pd1–Cl6 | 2.319 | 2 | 0.592 | 1.11 | 1.21 |
| Pd3–Cl5 | 2.325 | 2 | 0.585 | 1.12 | 1.21 |
| Pd1–Cl5 | 2.349 | 2 | 0.552 | 1.13 | 1.22 |

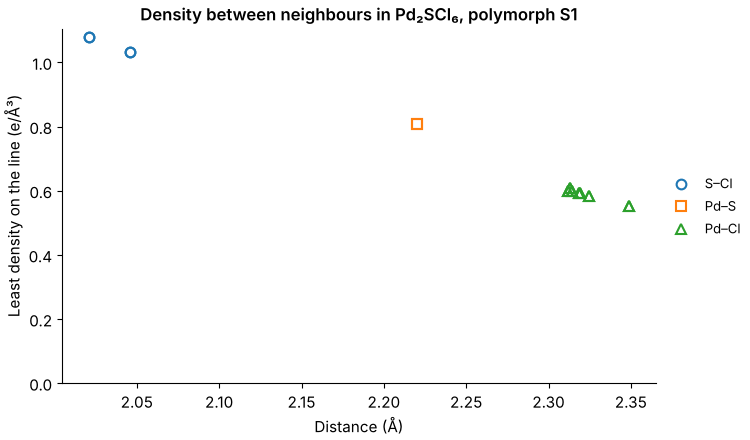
The least electron density on the straight line between each pair of neighbours, against their distance.

This is the density in e/Å³ along the densest contact of each pair of elements, against the share of the way from the first atom to the second.

| Share | S–Cl, 2.02 Å | Pd–S, 2.22 Å | Pd–Cl, 2.31 Å |
| --- | --- | --- | --- |
| 0.15 | 16.2 | 21.1 | 18.9 |
| 0.20 | 4.18 | 11.8 | 11.1 |
| 0.25 | 1.78 | 6.88 | 6.05 |
| 0.30 | 1.34 | 3.56 | 2.95 |
| 0.35 | 1.21 | 1.88 | 1.48 |
| 0.40 | 1.12 | 1.15 | 0.863 |
| 0.45 | 1.08 | 0.865 | 0.641 |
| 0.50 | 1.09 | 0.81 | 0.614 |
| 0.55 | 1.17 | 0.883 | 0.704 |
| 0.60 | 1.32 | 1.04 | 0.888 |
| 0.65 | 1.53 | 1.24 | 1.16 |
| 0.70 | 1.77 | 1.47 | 1.52 |
| 0.75 | 2.11 | 1.74 | 1.88 |
| 0.80 | 3.83 | 2.93 | 2.55 |
| 0.85 | 14.5 | 10.7 | 7.62 |

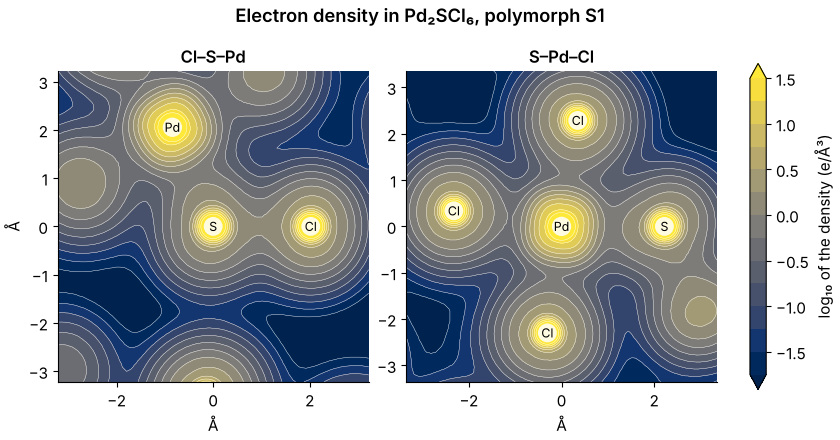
The density of all electrons in planes through Cl–S–Pd and S–Pd–Cl, with contours a quarter of a decade apart. Atoms within 0.35 Å of a plane are labelled.

The electron localisation function, ELF, is near 1 where electrons pair, 0.5 in a uniform gas, and near 0 between closed shells. It was found from the smooth valence orbitals on a grid of 48×48×48 points, so it is only qualitative near a nucleus, and means nothing inside the cores. These are its values along the same lines.

| Share | S–Cl | Pd–S | Pd–Cl |
| --- | --- | --- | --- |
| 0.25 | 0.61 | 0.56 | 0.55 |
| 0.30 | 0.74 | 0.44 | 0.41 |
| 0.35 | 0.80 | 0.31 | 0.26 |
| 0.40 | 0.81 | 0.22 | 0.17 |
| 0.45 | 0.80 | 0.25 | 0.18 |
| 0.50 | 0.79 | 0.43 | 0.35 |
| 0.55 | 0.79 | 0.69 | 0.60 |
| 0.60 | 0.78 | 0.85 | 0.77 |
| 0.65 | 0.76 | 0.91 | 0.83 |
| 0.70 | 0.70 | 0.92 | 0.83 |
| 0.75 | 0.58 | 0.90 | 0.78 |

| Pair | Mean ELF where the density is least |
| --- | --- |
| S–Cl | 0.79 |
| Pd–S | 0.38 |
| Pd–Cl | 0.26 |

Its maxima above 0.6 that lie over 0.45 Å from every nucleus mark bonding pairs, lone pairs, or the closed outer shell of an anion or a cation. One this close to a heavy atom can lie inside its core. In a void with almost no density the function is unreliable. Those over 0.5 Å beyond the nearest atom's covalent radius aren't listed. This is the highest beside each site.

| Nearest site | ELF | Fractional position | Distance (Å) | Next nearest | Its distance (Å) |
| --- | --- | --- | --- | --- | --- |
| S | 0.98 | 0.125 0.312 0.646 | 0.86 | Cl1 | 2.42 |
| Cl3 | 0.93 | 0.750 0.521 0.000 | 0.75 | S | 2.35 |
| Cl1 | 0.93 | 0.562 0.750 0.375 | 0.80 | S | 2.32 |
| Cl4 | 0.93 | 0.271 0.896 0.208 | 0.83 | Pd2 | 2.71 |
| Cl5 | 0.93 | 0.979 0.958 0.667 | 0.77 | Pd3 | 2.64 |
| Cl6 | 0.92 | 0.479 0.833 0.688 | 0.77 | Pd2 | 2.63 |
| Cl2 | 0.91 | 0.146 0.542 0.333 | 0.80 | S | 2.64 |
| Pd3 | 0.72 | 0.958 0.000 0.938 | 0.56 | Cl4 | 1.94 |
| Pd2 | 0.72 | 0.542 0.062 0.021 | 0.55 | Cl6 | 1.96 |
| Pd1 | 0.71 | 0.104 0.708 0.708 | 0.48 | Cl5 | 1.98 |

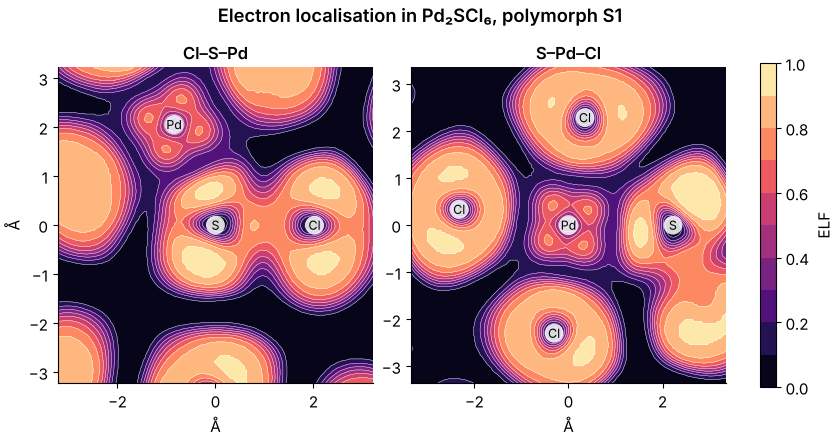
The electron localisation function of the valence electrons in planes through Cl–S–Pd and S–Pd–Cl. Atoms within 0.35 Å of a plane are labelled, and values inside their cores mean nothing. Any specks or ragged edges where the density is low are numerical noise.

VASP averages an electron's electrostatic energy in the smooth density over a small sphere round each nucleus. Between atoms of one element, a lower energy tends to bind the core electrons more tightly. It isn't a core level, which also feels exchange and correlation, and the true shape of the atom's own shells inside its sphere. So calculated core levels can split by more or less. These are VASP's values in eV, with the atoms in order of atomic number.

```
 average (electrostatic) potential at core
       1-145.3574       2-145.3574       3-152.6244       4-151.0481       5-152.5597
       6-152.5597       7-152.0278       8-152.0278       9-151.0481      10-152.6244
      11-151.8126      12-151.8532      13-151.8126      14-151.8532      15-100.7394
      16-100.7394      17-100.6305      18-100.6188
```

| Site | Energy at the core (eV) | Below the element's mean (eV) | Madelung potential of the Bader charges (V) | Of the nominal charges (V) |
| --- | --- | --- | --- | --- |
| Pd1 | -100.739 | +0.06 | -4.07 | -29.86 |
| Pd2 | -100.630 | -0.05 | -5.68 | -21.60 |
| Pd3 | -100.619 | -0.06 | -5.56 | -20.45 |
| S | -145.357 | 0.00 | -3.52 | +9.83 |
| Cl1 | -152.624 | +0.64 | +1.49 | -3.64 |
| Cl2 | -151.048 | -0.94 | +3.97 | +6.89 |
| Cl3 | -152.560 | +0.57 | +2.36 | +1.72 |
| Cl4 | -152.028 | +0.04 | +3.68 | +20.44 |
| Cl5 | -151.813 | -0.18 | +3.89 | +18.40 |
| Cl6 | -151.853 | -0.13 | +3.46 | +16.23 |

The Madelung potentials are Ewald sums over point charges at the other nuclei. A higher one binds electrons more tightly, but it leaves out the atom's own charge and the shapes of its neighbours, so it need not follow small shifts. Their energy, E = ½ Σ qV, is -0.84 eV per atom with the Bader charges and -15.74 with the nominal ones.

## Thermal expansion and heat capacity of polymorph S1

The phonons here are calculated in the learned interatomic potential that was used for the structure search.

A harmonic crystal doesn't expand. A real one does because its frequencies change with strain, so that straining it can lower the phonons' free energy at the cost of some elastic energy. Two routes are taken. The first expands to first order about the static structure, which gives every direction. The second finds the least of the free energy over several volumes, which also gives the bulk modulus against temperature, but it keeps the static shape of the cell at each volume. Neither includes the change of frequency that the phonons' own amplitudes bring.

### Polymorph S1

The structure (P-1, 18 atoms) was taken from DFT and relaxed again in the learned potential, since phonons need a structure at rest in the forces that are used. Its volume went from 25.575 to 25.391 Å³ per atom, a change of −0.7%, and the furthest that an atom moved within the cell was 0.045 Å. The conventional cell is then a = 7.426, b = 7.850 and c = 8.069 Å, with α = 99.4°, β = 98.0° and γ = 94.4°.

The force constants come from moving each of the 18 atoms of the primitive cell by ±0.02 Å along three axes, in a supercell of 1638 atoms whose shortest repeat is 36.4 Å. On a mesh of 10×10×10 wave vectors, which avoids Γ, the frequencies reach 15.82 THz and average 6.13 THz. The lowest is 0.14 THz, so none is imaginary.

The mesh's modes are spread as follows, per atom of the crystal. Each mode is divided among the elements by their shares of its kinetic energy.

| Frequency (THz) | All | S | Cl | Pd |
| --- | --- | --- | --- | --- |
| 0.00 to 0.53 | 0.0178 | 0.0012 | 0.0085 | 0.0082 |
| 0.53 to 1.05 | 0.1314 | 0.0070 | 0.0722 | 0.0522 |
| 1.05 to 1.58 | 0.2011 | 0.0154 | 0.1345 | 0.0512 |
| 1.58 to 2.11 | 0.1490 | 0.0101 | 0.1070 | 0.0319 |
| 2.11 to 2.64 | 0.1842 | 0.0155 | 0.1195 | 0.0492 |
| 2.64 to 3.16 | 0.2117 | 0.0065 | 0.1314 | 0.0738 |
| 3.16 to 3.69 | 0.1526 | 0.0033 | 0.0778 | 0.0715 |
| 3.69 to 4.22 | 0.1554 | 0.0036 | 0.1231 | 0.0287 |
| 4.22 to 4.75 | 0.2331 | 0.0063 | 0.1822 | 0.0446 |
| 4.75 to 5.27 | 0.2254 | 0.0156 | 0.1578 | 0.0520 |
| 5.27 to 5.80 | 0.1160 | 0.0051 | 0.0847 | 0.0261 |
| 6.86 to 7.38 | 0.1111 | 0.0257 | 0.0825 | 0.0029 |
| 7.38 to 7.91 | 0.0333 | 0.0002 | 0.0315 | 0.0017 |
| 7.91 to 8.44 | 0.0530 | 0.0006 | 0.0476 | 0.0048 |
| 8.44 to 8.97 | 0.1378 | 0.0010 | 0.1223 | 0.0145 |
| 8.97 to 9.49 | 0.1426 | 0.0083 | 0.1199 | 0.0144 |
| 9.49 to 10.02 | 0.1954 | 0.0366 | 0.1200 | 0.0388 |
| 10.02 to 10.55 | 0.1706 | 0.0234 | 0.1024 | 0.0448 |
| 10.55 to 11.08 | 0.0451 | 0.0013 | 0.0280 | 0.0157 |
| 11.08 to 11.60 | 0.1111 | 0.0231 | 0.0487 | 0.0393 |
| 14.24 to 14.77 | 0.0587 | 0.0310 | 0.0276 | 0.0000 |
| 14.77 to 15.30 | 0.0524 | 0.0280 | 0.0244 | 0.0000 |
| 15.30 to 15.82 | 0.1111 | 0.0647 | 0.0462 | 0.0002 |

#### Heat capacity and entropy

With x = hν/kT, a mode adds k·x²eˣ/(eˣ − 1)² to the heat capacity, k[x/(eˣ − 1) − ln(1 − e⁻ˣ)] to the entropy, and hν/2 + kT ln(1 − e⁻ˣ) to the free energy. These are averaged over the mesh, and given per atom. The mean square frequency is 53.99 THz², which corresponds to a Debye temperature of (h/k)·√(5⟨ν²⟩/3) = 455 K.

| T (K) | Free energy (meV) | Energy (meV) | Entropy (k) | Cv (k) | Cv (J/(g K)) |
| --- | --- | --- | --- | --- | --- |
| 0 | 38.01 | 38.01 | 0.0000 | 0.0000 | 0.0000 |
| 30 | 37.75 | 38.51 | 0.2960 | 0.5037 | 0.0824 |
| 40 | 37.42 | 39.04 | 0.4712 | 0.7229 | 0.1182 |
| 50 | 36.93 | 39.75 | 0.6547 | 0.9253 | 0.1513 |
| 75 | 35.02 | 42.22 | 1.1138 | 1.3504 | 0.2208 |
| 100 | 32.15 | 45.51 | 1.5500 | 1.6848 | 0.2755 |
| 125 | 28.37 | 49.43 | 1.9553 | 1.9471 | 0.3184 |
| 150 | 23.75 | 53.85 | 2.3290 | 2.1501 | 0.3516 |
| 200 | 12.25 | 63.77 | 2.9890 | 2.4274 | 0.3969 |
| 250 | −1.87 | 74.62 | 3.5502 | 2.5958 | 0.4245 |
| 300 | −18.23 | 86.05 | 4.0336 | 2.7024 | 0.4419 |
| 350 | −36.54 | 97.85 | 4.4559 | 2.7731 | 0.4535 |
| 400 | −56.56 | 109.91 | 4.8295 | 2.8219 | 0.4615 |
| 450 | −78.10 | 122.15 | 5.1640 | 2.8568 | 0.4672 |
| 500 | −101.01 | 134.52 | 5.4664 | 2.8825 | 0.4714 |
| 600 | −150.46 | 159.52 | 5.9953 | 2.9170 | 0.4770 |
| 700 | −204.12 | 184.75 | 6.4467 | 2.9384 | 0.4805 |
| 800 | −261.40 | 210.14 | 6.8400 | 2.9525 | 0.4828 |
| 900 | −321.87 | 235.63 | 7.1884 | 2.9623 | 0.4844 |
| 1000 | −385.19 | 261.19 | 7.5009 | 2.9694 | 0.4856 |

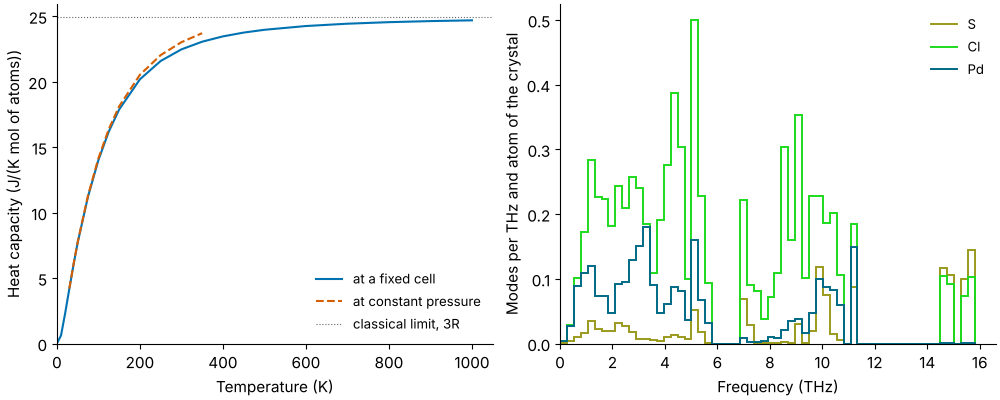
The lattice's heat capacity in S1 (left), and the density of the phonons from which it comes, divided among the elements by their shares of each mode's kinetic energy (right). The curve at constant pressure ends before the strain from warming passes 1.7% in the mean or 3% in one direction.

#### Stiffness

The cell was strained by ±0.6% in each of the six Voigt directions, with shears as engineering strains, and its atoms were relaxed each time. x, y and z are the Cartesian axes in which the conventional cell's unit vectors are a = (1.000, 0.000, −0.001), b = (−0.078, 0.997, 0.001), c = (−0.139, −0.176, 0.975). Stresses are in GPa, and positive in tension.

| Strain | xx | yy | zz | yz | xz | xy | Energy (meV/atom) | Largest shift (Å) |
| --- | --- | --- | --- | --- | --- | --- | --- | --- |
| +xx | 0.183 | 0.047 | 0.044 | 0.002 | 0.009 | −0.018 | 0.088 | 0.020 |
| −xx | −0.195 | −0.050 | −0.048 | −0.002 | −0.009 | 0.018 | 0.092 | 0.020 |
| +yy | 0.047 | 0.118 | 0.027 | 0.020 | 0.002 | 0.002 | 0.057 | 0.017 |
| −yy | −0.051 | −0.128 | −0.030 | −0.021 | 0.000 | −0.002 | 0.060 | 0.018 |
| +zz | 0.044 | 0.027 | 0.146 | −0.001 | −0.006 | 0.004 | 0.071 | 0.012 |
| −zz | −0.048 | −0.030 | −0.161 | 0.002 | 0.008 | −0.005 | 0.076 | 0.012 |
| +yz | 0.002 | 0.021 | −0.002 | 0.020 | −0.003 | 0.008 | 0.009 | 0.013 |
| −yz | −0.002 | −0.020 | 0.001 | −0.019 | 0.003 | −0.008 | 0.009 | 0.013 |
| +xz | 0.009 | 0.001 | −0.008 | −0.003 | 0.035 | 0.011 | 0.017 | 0.015 |
| −xz | −0.010 | −0.002 | 0.007 | 0.003 | −0.034 | −0.011 | 0.016 | 0.015 |
| +xy | −0.019 | 0.002 | 0.004 | 0.008 | 0.010 | 0.046 | 0.022 | 0.012 |
| −xy | 0.017 | −0.002 | −0.005 | −0.007 | −0.011 | −0.046 | 0.022 | 0.012 |

Each column of the stiffness is the difference between two such stresses over 0.012. So C₁₁ = (0.183 − (−0.195))/0.012 = 31.5 GPa. Making the matrix symmetric and giving it the relaxed structure's symmetry changes no entry by more than 0.1 GPa.

| C (GPa) | xx | yy | zz | yz | xz | xy |
| --- | --- | --- | --- | --- | --- | --- |
| xx | 31.5 | 8.1 | 7.7 | 0.3 | 1.5 | −3.0 |
| yy | 8.1 | 20.5 | 4.7 | 3.4 | 0.2 | 0.3 |
| zz | 7.7 | 4.7 | 25.6 | −0.2 | −1.2 | 0.7 |
| yz | 0.3 | 3.4 | −0.2 | 3.3 | −0.5 | 1.3 |
| xz | 1.5 | 0.2 | −1.2 | −0.5 | 5.8 | 1.8 |
| xy | −3.0 | 0.3 | 0.7 | 1.3 | 1.8 | 7.7 |

Its least eigenvalue is 2.0 GPa, so it resists every strain. Its inverse is the compliance S, and one over the sum of S's upper left nine entries is the static bulk modulus under even pressure, 11.6 GPa.

#### Grüneisen parameters

The force constants were calculated again in each of the twelve strained cells. A mode with eigenvector e and angular frequency ω then has γᵢ = −⟨e|∂D/∂εᵢ|e⟩/(2ω²) = −∂ln ω/∂εᵢ, where D is the dynamical matrix, and its volume parameter is the mean of γ along x, y and z. The optical modes at Γ are these. Modes within 0.005 THz share their mean. No separate long-range electric term is added to the phonons, so the splitting of longitudinal from transverse optical modes is missing at Γ and rough near it.

| Mode | THz | Mostly | γ xx | γ yy | γ zz | γ volume |
| --- | --- | --- | --- | --- | --- | --- |
| 4 | 1.16 | Cl 71% | 3.53 | 1.55 | 1.18 | 2.08 |
| 5 | 1.24 | Cl 68% | 4.02 | 3.65 | 4.00 | 3.89 |
| 6 | 1.32 | Cl 74% | 3.81 | −0.68 | 1.53 | 1.56 |
| 7 | 1.40 | Cl 68% | 5.64 | 1.45 | 1.14 | 2.74 |
| 8 | 1.69 | Cl 76% | 1.31 | 0.12 | 1.17 | 0.87 |
| 9 | 1.99 | Cl 86% | 1.23 | −0.61 | 2.70 | 1.10 |
| 10 | 2.22 | Cl 71% | 1.95 | 0.73 | 2.21 | 1.63 |
| 11 | 2.30 | Cl 78% | 1.19 | 1.09 | 1.59 | 1.29 |
| 12 | 2.58 | Pd 49% | 0.14 | 0.39 | 0.58 | 0.37 |
| 13 | 2.70 | Cl 59% | 1.42 | 1.16 | 0.36 | 0.98 |
| 14 | 2.71 | Cl 80% | 0.37 | 1.29 | 0.56 | 0.74 |
| 15 | 2.97 | Cl 73% | 0.54 | 1.23 | 0.82 | 0.86 |
| 16 | 3.12 | Pd 68% | 0.30 | 0.21 | 0.17 | 0.23 |
| 17 | 3.17 | Pd 50% | 0.52 | 0.70 | 2.20 | 1.14 |
| 18 | 3.47 | Pd 58% | 0.24 | 0.23 | 0.58 | 0.35 |
| 19 | 3.66 | Cl 98% | 0.77 | 0.05 | 1.59 | 0.80 |
| 20 | 3.76 | Cl 59% | 0.29 | −0.27 | 1.06 | 0.36 |
| 21 | 3.92 | Cl 93% | 0.85 | 0.57 | 0.04 | 0.49 |
| 22 | 4.23 | Pd 50% | 0.02 | 0.16 | 1.39 | 0.52 |
| 23 | 4.35 | Cl 93% | 0.82 | 0.63 | 1.44 | 0.96 |
| 24 | 4.37 | Cl 85% | 0.59 | 0.21 | 0.59 | 0.46 |
| 25 | 4.55 | Cl 78% | 0.44 | 0.34 | 0.34 | 0.37 |
| 26 | 4.62 | Cl 64% | 0.56 | 0.21 | 0.94 | 0.57 |
| 27 | 5.10 | Cl 73% | 0.23 | 0.21 | 0.41 | 0.28 |
| 28 | 5.12 | Cl 65% | 0.25 | 0.15 | 0.13 | 0.18 |
| 29 | 5.16 | Cl 70% | 0.36 | 0.31 | 1.20 | 0.62 |
| 30 | 5.23 | Cl 69% | 0.33 | 0.43 | 1.24 | 0.66 |
| 31 | 5.46 | Cl 72% | 0.18 | 0.26 | 0.35 | 0.26 |
| 32 | 5.63 | Cl 75% | 0.54 | 0.18 | 0.02 | 0.25 |
| 33 | 7.05 | Cl 76% | 0.18 | 0.01 | 0.17 | 0.12 |
| 34 | 7.07 | Cl 72% | 0.20 | 0.14 | 0.10 | 0.15 |
| 35 | 7.42 | Cl 98% | 1.51 | 0.19 | 0.08 | 0.59 |
| 36 | 8.45 | Cl 94% | 0.16 | 0.25 | 0.28 | 0.23 |
| 37 | 8.51 | Cl 94% | 0.52 | 0.09 | 0.38 | 0.33 |
| 38 | 8.90 | Cl 77% | 0.60 | 0.36 | 0.15 | 0.37 |
| 39 | 9.03 | Cl 86% | 0.16 | 0.39 | −0.03 | 0.17 |
| 40 | 9.12 | Cl 82% | 0.50 | 0.46 | 0.08 | 0.34 |
| 41 | 9.61 | Cl 87% | 0.25 | 0.17 | −0.01 | 0.13 |
| 42 | 9.64 | Cl 63% | 0.61 | 0.29 | 0.04 | 0.31 |
| 43 | 9.75 | Cl 84% | 0.08 | 0.33 | −0.01 | 0.13 |
| 44 | 9.87 | Cl 40% | 0.13 | 0.21 | 0.06 | 0.13 |
| 45 | 10.09 | Cl 49% | −0.06 | 0.40 | 0.15 | 0.16 |
| 46 | 10.11 | Cl 51% | 0.16 | 0.16 | 0.13 | 0.15 |
| 47 | 10.29 | Cl 69% | −0.06 | 0.15 | 0.19 | 0.09 |
| 48 | 10.55 | Cl 62% | 0.22 | 0.30 | 0.03 | 0.18 |
| 49 | 11.11 | Cl 43% | 0.39 | 0.23 | 0.03 | 0.22 |
| 50 | 11.13 | Cl 41% | 0.37 | 0.21 | 0.04 | 0.20 |
| 51 | 14.55 | S 52% | −0.03 | 0.00 | 0.13 | 0.03 |
| 52 | 14.81 | S 53% | 0.02 | −0.02 | 0.14 | 0.05 |
| 53 | 15.50 | S 58% | 0.20 | 0.15 | 0.08 | 0.14 |
| 54 | 15.54 | S 57% | 0.20 | 0.15 | 0.08 | 0.14 |

Over the whole mesh, with the branches numbered by frequency at each wave vector:

| Branch | Range (THz) | Mean γ | Its standard deviation | Heat capacity at 300 K (k) | Mostly |
| --- | --- | --- | --- | --- | --- |
| 1 | 0.14 to 0.92 | 2.13 | 0.95 | 0.999 | Cl 53% |
| 2 | 0.18 to 1.05 | 2.32 | 0.74 | 0.999 | Cl 54% |
| 3 | 0.24 to 1.22 | 2.61 | 0.70 | 0.998 | Cl 58% |
| 4 | 0.99 to 1.35 | 2.54 | 0.49 | 0.997 | Cl 63% |
| 5 | 1.10 to 1.44 | 2.46 | 0.43 | 0.997 | Cl 67% |
| 6 | 1.28 to 1.60 | 1.76 | 0.66 | 0.996 | Cl 70% |
| 7 | 1.40 to 1.88 | 1.64 | 0.59 | 0.994 | Cl 71% |
| 8 | 1.65 to 1.93 | 1.61 | 0.45 | 0.993 | Cl 73% |
| 9 | 1.78 to 2.25 | 1.44 | 0.27 | 0.991 | Cl 71% |
| 10 | 1.98 to 2.38 | 1.37 | 0.37 | 0.990 | Cl 67% |
| 11 | 2.16 to 2.49 | 1.21 | 0.28 | 0.988 | Cl 65% |
| 12 | 2.33 to 2.64 | 1.06 | 0.36 | 0.987 | Cl 64% |
| 13 | 2.51 to 2.75 | 1.14 | 0.27 | 0.985 | Cl 61% |
| 14 | 2.72 to 2.89 | 0.90 | 0.22 | 0.983 | Cl 64% |
| 15 | 2.85 to 3.01 | 0.67 | 0.16 | 0.982 | Cl 65% |
| 16 | 2.97 to 3.21 | 0.76 | 0.22 | 0.980 | Cl 58% |
| 17 | 3.12 to 3.33 | 0.51 | 0.16 | 0.978 | Pd 50% |
| 18 | 3.22 to 3.52 | 0.47 | 0.19 | 0.977 | Cl 51% |
| 19 | 3.50 to 3.79 | 0.43 | 0.22 | 0.972 | Cl 57% |
| 20 | 3.69 to 4.01 | 0.61 | 0.13 | 0.969 | Cl 80% |
| 21 | 3.93 to 4.17 | 0.46 | 0.16 | 0.966 | Cl 80% |
| 22 | 4.04 to 4.31 | 0.60 | 0.19 | 0.963 | Cl 76% |
| 23 | 4.26 to 4.41 | 0.58 | 0.17 | 0.961 | Cl 81% |
| 24 | 4.37 to 4.53 | 0.75 | 0.19 | 0.959 | Cl 82% |
| 25 | 4.42 to 4.62 | 0.71 | 0.22 | 0.957 | Cl 76% |
| 26 | 4.55 to 4.77 | 0.48 | 0.22 | 0.955 | Cl 76% |
| 27 | 4.89 to 5.10 | 0.39 | 0.09 | 0.948 | Cl 68% |
| 28 | 5.01 to 5.16 | 0.39 | 0.07 | 0.947 | Cl 69% |
| 29 | 5.07 to 5.27 | 0.41 | 0.08 | 0.945 | Cl 70% |
| 30 | 5.12 to 5.32 | 0.48 | 0.09 | 0.944 | Cl 73% |
| 31 | 5.26 to 5.47 | 0.27 | 0.06 | 0.941 | Cl 73% |
| 32 | 5.45 to 5.65 | 0.28 | 0.03 | 0.937 | Cl 73% |
| 33 | 7.03 to 7.08 | 0.15 | 0.01 | 0.900 | Cl 74% |
| 34 | 7.06 to 7.18 | 0.16 | 0.01 | 0.898 | Cl 74% |
| 35 | 7.43 to 8.18 | 0.48 | 0.10 | 0.881 | Cl 92% |
| 36 | 8.36 to 8.48 | 0.22 | 0.07 | 0.861 | Cl 93% |
| 37 | 8.45 to 8.52 | 0.30 | 0.05 | 0.860 | Cl 93% |
| 38 | 8.69 to 8.94 | 0.35 | 0.02 | 0.849 | Cl 82% |
| 39 | 8.95 to 9.09 | 0.22 | 0.03 | 0.843 | Cl 84% |
| 40 | 9.10 to 9.22 | 0.27 | 0.02 | 0.839 | Cl 83% |
| 41 | 9.22 to 9.66 | 0.22 | 0.03 | 0.830 | Cl 85% |
| 42 | 9.62 to 9.73 | 0.19 | 0.03 | 0.822 | Cl 75% |
| 43 | 9.76 to 9.92 | 0.21 | 0.04 | 0.816 | Cl 51% |
| 44 | 9.87 to 10.00 | 0.12 | 0.05 | 0.814 | Cl 52% |
| 45 | 10.00 to 10.10 | 0.14 | 0.04 | 0.810 | Cl 47% |
| 46 | 10.08 to 10.32 | 0.15 | 0.02 | 0.805 | Cl 62% |
| 47 | 10.28 to 10.41 | 0.12 | 0.03 | 0.800 | Cl 68% |
| 48 | 10.52 to 10.68 | 0.17 | 0.01 | 0.792 | Cl 62% |
| 49 | 11.10 to 11.22 | 0.20 | 0.02 | 0.772 | Cl 43% |
| 50 | 11.13 to 11.30 | 0.22 | 0.02 | 0.770 | Cl 44% |
| 51 | 14.56 to 14.80 | 0.05 | 0.01 | 0.644 | S 53% |
| 52 | 14.73 to 14.91 | 0.05 | 0.01 | 0.639 | S 53% |
| 53 | 15.48 to 15.65 | 0.15 | 0.00 | 0.612 | S 58% |
| 54 | 15.54 to 15.82 | 0.14 | 0.01 | 0.608 | S 59% |

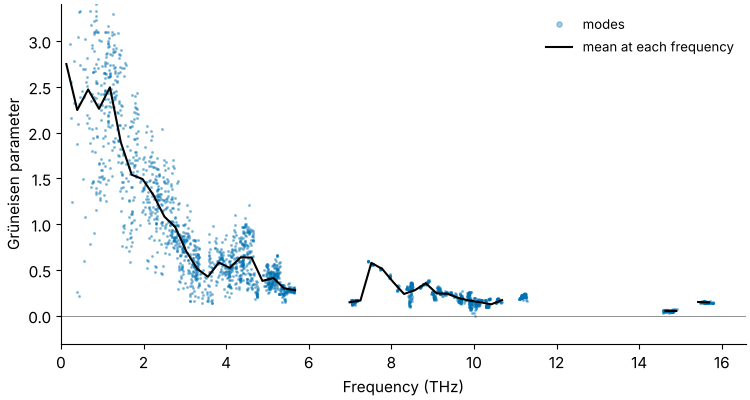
The volume Grüneisen parameters of 2,500 modes of S1 picked at random from the mesh, of which 12 lie outside the plot. A positive one softens as the crystal swells. Modes with a negative one hold 0.0% of the heat capacity at 300 K.

#### Expansion to first order

Warming at a fixed cell builds up a thermal pressure, positive in compression, whose slope with temperature is Σ c·γᵢ/V over the modes, where c is a mode's heat capacity. Letting the cell yield turns that into α = S·Σ c·γ/V. At 300 K, Cv = 2.7024 k per atom and V = 25.391 Å³ per atom, so Cv/V = 1.4695 MPa/K.

| Direction | γ, weighted by heat capacity | Thermal pressure's slope (MPa/K) | α (10⁻⁶/K) |
| --- | --- | --- | --- |
| xx | 0.859 | 1.263 | 28.66 |
| yy | 0.537 | 0.789 | 37.03 |
| zz | 0.850 | 1.250 | 29.98 |
| yz | −0.102 | −0.150 | −101.42 |
| xz | −0.050 | −0.073 | −33.57 |
| xy | −0.012 | −0.018 | 29.13 |

The first three add up to a volume coefficient of 95.7×10⁻⁶/K, and the shears are engineering strains. The tensor's principal values are −17.5, 21.1, 92.0×10⁻⁶/K. Zero-point motion alone swells the static cell by 0.69% in volume. The heat capacity at constant pressure adds T·V·α·C·α, which is 0.0662 k per atom at 300 K.

| T (K) | γ = αBV/Cv | α along a (10⁻⁶/K) | along b | along c | α volume | Volume over the static one (%) | Cp (J/(K mol of atoms)) |
| --- | --- | --- | --- | --- | --- | --- | --- |
| 30 | 1.798 | 15.91 | 15.72 | 22.29 | 42.50 | 0.751 | 4.199 |
| 40 | 1.573 | 18.69 | 19.47 | 29.04 | 53.37 | 0.799 | 6.035 |
| 50 | 1.415 | 20.45 | 22.25 | 34.26 | 61.44 | 0.857 | 7.733 |
| 75 | 1.171 | 23.12 | 26.61 | 42.44 | 74.24 | 1.028 | 11.314 |
| 100 | 1.030 | 24.79 | 29.15 | 46.64 | 81.48 | 1.224 | 14.146 |
| 125 | 0.941 | 25.93 | 30.83 | 48.95 | 86.00 | 1.433 | 16.378 |
| 150 | 0.882 | 26.74 | 31.99 | 50.32 | 89.00 | 1.652 | 18.119 |
| 200 | 0.813 | 27.76 | 33.40 | 51.77 | 92.58 | 2.107 | 20.529 |
| 250 | 0.776 | 28.34 | 34.17 | 52.47 | 94.52 | 2.575 | 22.032 |
| 300 | 0.754 | 28.68 | 34.63 | 52.85 | 95.67 | 3.051 | 23.020 |
| 350 | 0.741 | 28.91 | 34.92 | 53.08 | 96.40 | 3.531 | 23.708 |

Under 30 K the mesh is too coarse for the few modes that count. By 400 K the strain from warming has passed 1.7% in the mean or 3% in one direction, and a theory of first order gives no value.

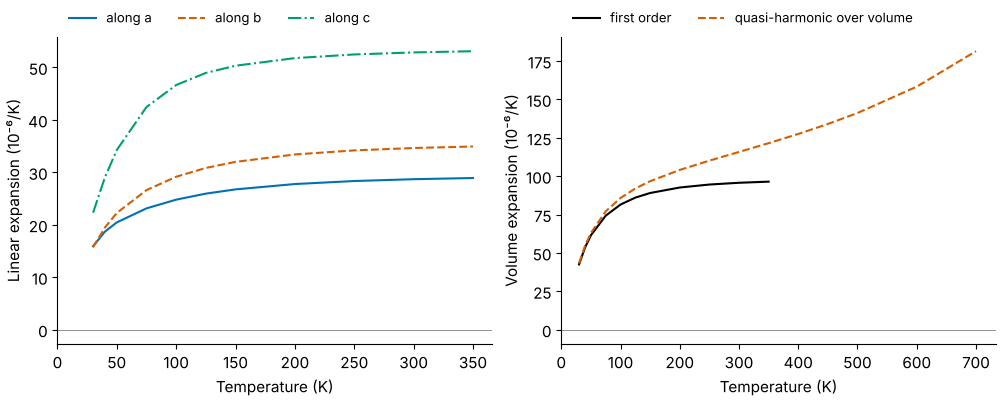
The coefficients of thermal expansion of S1, along the conventional cell's axes to first order (left) and of its volume (right). The first-order curves end before the strain from warming passes 1.7% in the mean or 3% in one direction. The quasi-harmonic curve ends where its least free energy leaves the volumes in the fit, or at 1,000 K.

#### The quasi-harmonic approximation over volume

At each of these volumes the cell's shape and the atoms were relaxed in the static potential, and the phonons were calculated again. Energies are in meV per atom, the static one being measured from the static minimum.

| Change (%) | Volume (Å³/atom) | Static energy | Static pressure (GPa) | Lowest mode (THz) | Mean (THz) | Phonons' free energy at 0 K | 300 K | 600 K | 900 K | In the fit |
| --- | --- | --- | --- | --- | --- | --- | --- | --- | --- | --- |
| −3.5 | 24.502 | 1.27 | 0.486 | 0.15 | 6.204 | 38.49 | −16.28 | −146.66 | −316.20 | yes |
| −2.0 | 24.883 | 0.39 | 0.257 | 0.14 | 6.169 | 38.27 | −17.13 | −148.31 | −318.66 | yes |
| −1.0 | 25.137 | 0.10 | 0.122 | 0.14 | 6.148 | 38.14 | −17.67 | −149.36 | −320.23 | yes |
| 0.0 | 25.391 | 0.00 | 0.000 | 0.13 | 6.127 | 38.01 | −18.23 | −150.46 | −321.87 | yes |
| 1.0 | 25.645 | 0.09 | −0.110 | 0.13 | 6.107 | 37.88 | −18.78 | −151.54 | −323.48 | yes |
| 2.0 | 25.899 | 0.34 | −0.209 | 0.13 | 6.088 | 37.77 | −19.32 | −152.60 | −325.07 | yes |
| 3.5 | 26.280 | 1.00 | −0.339 | 0.13 | 6.062 | 37.60 | −20.10 | −154.12 | −327.34 | yes |
| 5.0 | 26.661 | 1.94 | −0.448 | 0.11 | 6.038 | 37.45 | −20.88 | −155.66 | −329.65 | yes |
| 7.0 | 27.168 | 3.55 | −0.564 | 0.11 | 6.009 | 37.28 | −21.88 | −157.63 | −332.59 | yes |
| 9.5 | 27.803 | 6.01 | −0.670 | 0.09 | 5.979 | 37.09 | −23.01 | −159.86 | −335.91 | yes |

The static energy is fitted by a third-order Birch–Murnaghan curve, which gives the calculated pressures within 0.01 GPa, and the phonons' free energy by a parabola, which misses it at 300 K by at most 0.029 meV per atom. Their sum F is least at the equilibrium volume. There B = V·∂²F/∂V², α = (∂s/∂V)/B with s the entropy, and Cp = Cv + T·V·B·α².

| T (K) | Volume (Å³/atom) | B (GPa) | α volume (10⁻⁶/K) | The same to first order | Cp (J/(K mol of atoms)) |
| --- | --- | --- | --- | --- | --- |
| 0 | 25.5652 | 11.3 | 0.0 | 0.0 | 0.000 |
| 50 | 25.6073 | 11.1 | 63.0 | 61.4 | 7.780 |
| 75 | 25.6527 | 10.9 | 77.0 | 74.2 | 11.353 |
| 100 | 25.7047 | 10.7 | 85.8 | 81.5 | 14.177 |
| 125 | 25.7624 | 10.5 | 91.9 | 86.0 | 16.405 |
| 150 | 25.8235 | 10.3 | 96.7 | 89.0 | 18.143 |
| 200 | 25.9531 | 9.8 | 104.0 | 92.6 | 20.552 |
| 250 | 26.0925 | 9.4 | 110.1 | 94.5 | 22.061 |
| 300 | 26.2402 | 8.9 | 115.7 | 95.7 | 23.065 |
| 350 | 26.3962 | 8.5 | 121.5 | 96.4 | 23.779 |
| 400 | 26.5612 | 8.0 | 127.5 | none | 24.320 |
| 450 | 26.7354 | 7.6 | 134.0 | none | 24.758 |
| 500 | 26.9194 | 7.1 | 141.1 | none | 25.134 |
| 600 | 27.3246 | 6.2 | 158.3 | none | 25.799 |
| 700 | 27.7908 | 5.2 | 181.4 | none | 26.458 |

By 800 K the least free energy has left the volumes in the fit, and no value is given.

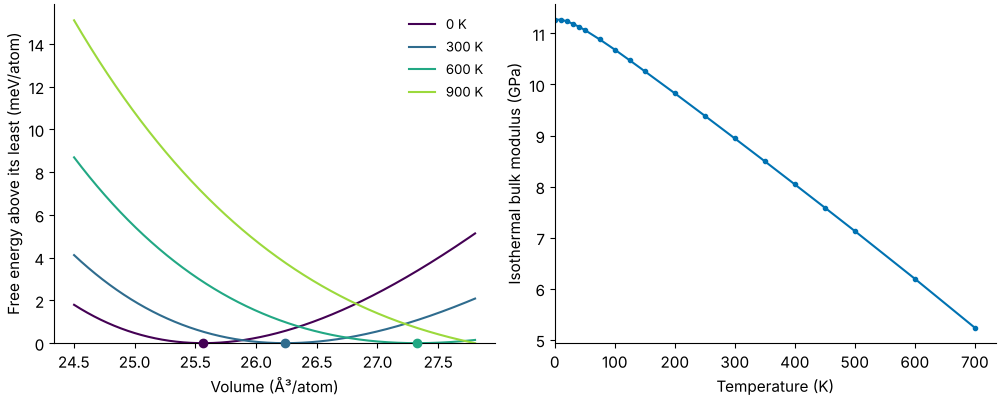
The fitted quasi-harmonic free energy of S1 against volume, each curve measured from its own lowest value, with a dot on each minimum that lies inside the range (left). The bulk modulus is the curvature at the minimum (right).

#### Error bars

The first-order calculation was repeated with a supercell of 756 atoms, a mesh of 8×8×6 and strains of ±1.0%. Its lowest mode is 0.17 THz. At 300 K the two runs give the following.

| Run | α along a (10⁻⁶/K) | along b | along c | α volume | γ = αBV/Cv | Static B (GPa) | Cp (J/(K mol of atoms)) | Entropy (J/(K mol of atoms)) |
| --- | --- | --- | --- | --- | --- | --- | --- | --- |
| Main | 28.68 | 34.63 | 52.85 | 95.67 | 0.75 | 11.59 | 23.02 | 33.54 |
| Repeated | 27.93 | 34.80 | 53.39 | 95.30 | 0.75 | 11.63 | 23.02 | 33.54 |

The fit over volume was repeated without an outer volume.

| Fit | B (GPa) | α volume (10⁻⁶/K) |
| --- | --- | --- |
| All volumes | 8.94 | 115.75 |
| Without the smallest | 9.01 | 115.27 |
| Without the largest | 8.78 | 119.25 |

| Value | Source | Arithmetic | Change |
| --- | --- | --- | --- |
| Volume expansion, first order (10⁻⁶/K) | supercell, mesh and strain | 95.30 − 95.67 | −0.37 |
| Volume expansion, first order (10⁻⁶/K) | the two theories | 115.75 − 95.67 | 20.08 |
| Volume expansion, quasi-harmonic over volume (10⁻⁶/K) | the two theories | 95.67 − 115.75 | −20.08 |
| Volume expansion, quasi-harmonic over volume (10⁻⁶/K) | the fit's range | 119.25 − 115.75 | 3.50 |
| Grüneisen parameter, αBV/Cv | supercell, mesh and strain | 0.75 − 0.75 | 0.00 |
| Grüneisen parameter, αBV/Cv | the two theories | 20.08 × 0.0079, which is BV/Cv in 10⁶ K | 0.16 |
| Cp (J/(K mol of atoms)) | supercell, mesh and strain | 23.02 − 23.02 | 0.00 |
| Cp (J/(K mol of atoms)) | the expansion's bar | 2 × 20.08/130.58 × 0.55, which is Cp − Cv; 130.58 is the sum of the principal expansions without their signs | 0.17 |
| Vibrational entropy (J/(K mol of atoms)) | supercell, mesh and strain | 33.54 − 33.54 | 0.00 |
| Static bulk modulus (GPa) | supercell, mesh and strain | 11.63 − 11.59 | 0.04 |
| Bulk modulus, quasi-harmonic over volume (GPa) | the fit's range | 8.78 − 8.94 | −0.16 |

A value's bar is the root of the sum of the squares of its changes, and at least one in the last place that is printed.

### The polymorph's values

| At 300 K | Value | Error bar | The bar covers |
| --- | --- | --- | --- |
| Volume expansion, first order (10⁻⁶/K) | 95.7 | ±20.1 | supercell, mesh and strain; the two theories |
| Volume expansion, quasi-harmonic over volume (10⁻⁶/K) | 115.7 | ±20.4 | the two theories; the fit's range |
| Grüneisen parameter, αBV/Cv | 0.75 | ±0.16 | supercell, mesh and strain; the two theories |
| Cp (J/(K mol of atoms)) | 23.02 | ±0.17 | supercell, mesh and strain; the expansion's bar |
| Vibrational entropy (J/(K mol of atoms)) | 33.54 | ±0.01 | supercell, mesh and strain |
| Static bulk modulus (GPa) | 11.6 | ±0.1 | supercell, mesh and strain |
| Bulk modulus, quasi-harmonic over volume (GPa) | 8.9 | ±0.2 | the fit's range |
| Cp (J/(g K)) | 0.453 | ±0.003 | supercell, mesh and strain; the expansion's bar |
| Debye temperature of the hot limit, from the mean square frequency (K) | 455 | not calculated | nothing |

The linear expansion of S1 at 300 K, to first order and in 10⁻⁶/K, is:

| Run | Along a | Along b | Along c | Least principal value | Middle | Greatest |
| --- | --- | --- | --- | --- | --- | --- |
| Main | 28.7 | 34.6 | 52.8 | −17.5 | 21.1 | 92.0 |
| Repeated with other settings | 27.9 | 34.8 | 53.4 | −18.2 | 20.7 | 92.8 |

As a test, six supercells were drawn from the harmonic phonons' own distribution of displacements, with zero-point motion. This is the rms force that the harmonic constants miss in them, as a share of the whole, at the first of 100, 300 and 600 K where it passes 40%. The test's supercell is smaller than the phonons', and has harmonic constants of its own. A large share need not shift an element's mean frequency much.

| T (K) | All atoms of S1 | S | Cl | Pd |
| --- | --- | --- | --- | --- |
| 600 | 36% | 37% | 41% | 26% |

No bar covers anharmonicity beyond the quasi-harmonic level or the functional's error. For Cl in S1 41% of the rms force isn't harmonic at 600 K, so that element's motion is rough from there. No separate long-range electric term is added to the phonons, so the splitting of longitudinal from transverse optical modes is missing at Γ and rough near it. Values above room temperature assume that the phase survives.

## Thermal conductivity of the lattice of polymorph S1

The phonons here are calculated in the learned interatomic potential that was used for the structure search.

Phonons carry heat in two ways. Each mode travels as a particle until it is scattered, which gives κ = Σ c·v·v·τ/V from its heat capacity c, group velocity v and lifetime τ. Where branches lie closer together than their widths, heat also passes between them like a wave. That second part, the coherence, comes from the terms of the Green–Kubo formula that join two different branches at one wave vector, each weighted by a Lorentzian of their difference in frequency with the sum of their widths. It is negligible in simple crystals, but its share grows with temperature, and it can dominate in large or soft cells. Both need the modes' widths, and so the cubic part of the energy.

### Polymorph S1

The structure (18 atoms in the primitive cell) is at rest in the potential, and its harmonic constants come from a supercell of 1638 atoms.

#### How anharmonic it is

Six supercells were drawn at each temperature from the harmonic phonons' own distribution of displacements, with zero-point motion and without modes under 0.3 THz. The measure is the rms of the force that the harmonic constants miss, over the rms of the whole force. The test's supercell is smaller than the phonons', and has harmonic constants of its own. Perturbation theory is taken here to be rough where that passes 0.4.

| T (K) | All atoms | S | Cl | Pd |
| --- | --- | --- | --- | --- |
| 100 | 0.168 | 0.167 | 0.180 | 0.149 |
| 300 | 0.267 | 0.278 | 0.296 | 0.212 |
| 600 | 0.363 | 0.366 | 0.411 | 0.261 |

#### Third-order force constants

Each atom of the primitive cell was moved by ±0.03 Å along each axis, together with each atom within 6.37 Å of it, in a supercell of 108 atoms. That took 26,928 supercells. From the force F on a third atom, Φ = −[F(+,+) − F(+,−) − F(−,+) + F(−,−)]/(4h²), where h is the step. The constants were kept for the 16,314 ordered sets of three atoms, the first in the primitive cell, that all lie within that range of one another. They should not depend on the order of the three, and averaging over the orders changed them by 0.44%. They should also sum to zero over any one atom, since moving the whole crystal costs nothing. The cut-off breaks that rule slightly, and restoring it changed them by 0.51%.

#### Widths

A mode decays into two others, or merges with one, at a rate given by the golden rule, and its width is that rate over 2π. The sum runs over a mesh of 392 wave vectors, of which 197 are distinct, with tetrahedra for the conservation of energy. Natural isotopes add a width that doesn't depend on temperature. Widths here are full widths in THz, and a lifetime is τ = 1/(2π × width). These are the optical modes at Γ. The rule fails for a mode that is wider than its frequency, and overstates the isotopes' width in a flat branch. No separate long-range electric term is added to the phonons, so the splitting of longitudinal from transverse optical modes is missing at Γ and rough near it.

| Mode | THz | Width at 100 K | 300 K | 600 K | From isotopes | Lifetime at 300 K (ps) |
| --- | --- | --- | --- | --- | --- | --- |
| 4 | 1.16 | 0.0188 | 0.0595 | 0.1198 | 0.0004 | 2.66 |
| 5 | 1.24 | 0.0119 | 0.0385 | 0.0776 | 0.0002 | 4.11 |
| 6 | 1.32 | 0.0166 | 0.0525 | 0.1057 | 0.0003 | 3.01 |
| 7 | 1.40 | 0.0158 | 0.0508 | 0.1023 | 0.0004 | 3.11 |
| 8 | 1.69 | 0.0185 | 0.0582 | 0.1171 | 0.0014 | 2.67 |
| 9 | 1.99 | 0.0275 | 0.0899 | 0.1813 | 0.0017 | 1.74 |
| 10 | 2.22 | 0.0418 | 0.1314 | 0.2643 | 0.0019 | 1.19 |
| 11 | 2.30 | 0.0392 | 0.1244 | 0.2504 | 0.0013 | 1.27 |
| 12 | 2.58 | 0.0174 | 0.0547 | 0.1102 | 0.0015 | 2.83 |
| 13 | 2.70 | 0.0199 | 0.0628 | 0.1264 | 0.0032 | 2.41 |
| 14 | 2.71 | 0.0297 | 0.0953 | 0.1921 | 0.0020 | 1.63 |
| 15 | 2.97 | 0.0266 | 0.0833 | 0.1674 | 0.0086 | 1.73 |
| 16 | 3.12 | 0.0107 | 0.0353 | 0.0714 | 0.0017 | 4.31 |
| 17 | 3.17 | 0.0357 | 0.1120 | 0.2252 | 0.0016 | 1.40 |
| 18 | 3.47 | 0.0154 | 0.0483 | 0.0972 | 0.0009 | 3.24 |
| 19 | 3.66 | 0.0475 | 0.1491 | 0.3003 | 0.0047 | 1.04 |
| 20 | 3.76 | 0.0335 | 0.1029 | 0.2064 | 0.0021 | 1.52 |
| 21 | 3.92 | 0.0260 | 0.0862 | 0.1748 | 0.0030 | 1.78 |
| 22 | 4.23 | 0.0292 | 0.0901 | 0.1810 | 0.0062 | 1.65 |
| 23 | 4.35 | 0.0514 | 0.1550 | 0.3110 | 0.0188 | 0.916 |
| 24 | 4.37 | 0.0578 | 0.1692 | 0.3388 | 0.0059 | 0.909 |
| 25 | 4.55 | 0.0240 | 0.0797 | 0.1621 | 0.0102 | 1.77 |
| 26 | 4.62 | 0.0301 | 0.0959 | 0.1938 | 0.0060 | 1.56 |
| 27 | 5.10 | 0.0268 | 0.0792 | 0.1587 | 0.0138 | 1.71 |
| 28 | 5.12 | 0.0193 | 0.0621 | 0.1258 | 0.0123 | 2.14 |
| 29 | 5.16 | 0.0537 | 0.1599 | 0.3206 | 0.0175 | 0.897 |
| 30 | 5.23 | 0.0493 | 0.1423 | 0.2839 | 0.0129 | 1.03 |
| 31 | 5.46 | 0.0272 | 0.0822 | 0.1652 | 0.0032 | 1.86 |
| 32 | 5.63 | 0.0299 | 0.0928 | 0.1871 | 0.0520 | 1.10 |
| 33 | 7.05 | 0.0179 | 0.0511 | 0.1021 | 0.4029 | 0.351 |
| 34 | 7.07 | 0.0151 | 0.0456 | 0.0920 | 0.0257 | 2.23 |
| 35 | 7.42 | 0.0353 | 0.1076 | 0.2162 | 0.0282 | 1.17 |
| 36 | 8.45 | 0.0359 | 0.1023 | 0.2040 | 0.2146 | 0.502 |
| 37 | 8.51 | 0.0439 | 0.1148 | 0.2264 | 0.1212 | 0.674 |
| 38 | 8.90 | 0.0269 | 0.0797 | 0.1596 | 0.0771 | 1.01 |
| 39 | 9.03 | 0.0239 | 0.0678 | 0.1349 | 0.1800 | 0.642 |
| 40 | 9.12 | 0.0486 | 0.1256 | 0.2475 | 0.0424 | 0.948 |
| 41 | 9.61 | 0.0301 | 0.0848 | 0.1691 | 0.0249 | 1.45 |
| 42 | 9.64 | 0.0447 | 0.1126 | 0.2210 | 0.0162 | 1.24 |
| 43 | 9.75 | 0.0218 | 0.0621 | 0.1241 | 0.0000 | 2.56 |
| 44 | 9.87 | 0.0230 | 0.0649 | 0.1299 | 0.0518 | 1.36 |
| 45 | 10.09 | 0.0477 | 0.1204 | 0.2368 | 0.0340 | 1.03 |
| 46 | 10.11 | 0.0343 | 0.0857 | 0.1681 | 0.0389 | 1.28 |
| 47 | 10.29 | 0.0272 | 0.0690 | 0.1354 | 0.2107 | 0.569 |
| 48 | 10.55 | 0.0220 | 0.0547 | 0.1069 | 0.1057 | 0.993 |
| 49 | 11.11 | 0.0251 | 0.0673 | 0.1335 | 0.1038 | 0.930 |
| 50 | 11.13 | 0.0317 | 0.0859 | 0.1707 | 0.0866 | 0.923 |
| 51 | 14.55 | 0.0172 | 0.0349 | 0.0659 | 0.0000 | 4.56 |
| 52 | 14.81 | 0.0187 | 0.0364 | 0.0683 | 0.4748 | 0.311 |
| 53 | 15.50 | 0.0122 | 0.0238 | 0.0446 | 0.3201 | 0.463 |
| 54 | 15.54 | 0.0180 | 0.0344 | 0.0642 | 0.2922 | 0.487 |

Over the whole mesh at 300 K, with the branches numbered by frequency and the means weighted by heat capacity:

| Branch | Mean THz | Heat capacity (kJ/(m³ K)) | Mean speed (km/s) | Mean width (THz) | Particle conductivity (mW/(m K)) |
| --- | --- | --- | --- | --- | --- |
| 1 | 0.66 | 30.1 | 0.908 | 0.0213 | 105.0 |
| 2 | 0.79 | 30.1 | 0.921 | 0.0261 | 101.2 |
| 3 | 0.98 | 30.1 | 0.863 | 0.0315 | 90.6 |
| 4 | 1.16 | 30.1 | 0.573 | 0.0439 | 15.4 |
| 5 | 1.28 | 30.1 | 0.554 | 0.0539 | 11.6 |
| 6 | 1.44 | 30.1 | 0.491 | 0.0591 | 8.3 |
| 7 | 1.63 | 30.0 | 0.615 | 0.0627 | 11.4 |
| 8 | 1.79 | 30.0 | 0.434 | 0.0764 | 5.2 |
| 9 | 2.03 | 29.9 | 0.569 | 0.0979 | 6.9 |
| 10 | 2.19 | 29.9 | 0.577 | 0.1044 | 6.4 |
| 11 | 2.35 | 29.9 | 0.453 | 0.1079 | 4.3 |
| 12 | 2.50 | 29.8 | 0.428 | 0.1093 | 3.4 |
| 13 | 2.66 | 29.8 | 0.426 | 0.0820 | 4.4 |
| 14 | 2.80 | 29.7 | 0.321 | 0.0864 | 2.3 |
| 15 | 2.93 | 29.7 | 0.240 | 0.0864 | 1.3 |
| 16 | 3.07 | 29.6 | 0.408 | 0.0844 | 3.7 |
| 17 | 3.22 | 29.6 | 0.330 | 0.0716 | 2.8 |
| 18 | 3.34 | 29.5 | 0.399 | 0.0854 | 5.5 |
| 19 | 3.62 | 29.4 | 0.390 | 0.0923 | 4.1 |
| 20 | 3.85 | 29.3 | 0.487 | 0.1274 | 3.5 |
| 21 | 4.05 | 29.2 | 0.411 | 0.1214 | 2.5 |
| 22 | 4.18 | 29.1 | 0.466 | 0.1440 | 3.4 |
| 23 | 4.34 | 29.0 | 0.244 | 0.1165 | 1.0 |
| 24 | 4.44 | 29.0 | 0.247 | 0.1375 | 0.8 |
| 25 | 4.53 | 28.9 | 0.278 | 0.1431 | 1.1 |
| 26 | 4.67 | 28.8 | 0.337 | 0.1119 | 1.9 |
| 27 | 5.00 | 28.6 | 0.254 | 0.1005 | 1.2 |
| 28 | 5.08 | 28.6 | 0.231 | 0.1026 | 1.0 |
| 29 | 5.16 | 28.6 | 0.250 | 0.1083 | 1.0 |
| 30 | 5.23 | 28.5 | 0.258 | 0.1230 | 1.0 |
| 31 | 5.37 | 28.4 | 0.262 | 0.1109 | 1.1 |
| 32 | 5.56 | 28.3 | 0.257 | 0.1227 | 1.0 |
| 33 | 7.05 | 27.2 | 0.056 | 0.2800 | 0.0 |
| 34 | 7.13 | 27.1 | 0.164 | 0.1066 | 0.4 |
| 35 | 7.76 | 26.6 | 1.068 | 0.1306 | 16.7 |
| 36 | 8.43 | 26.0 | 0.153 | 0.2952 | 0.3 |
| 37 | 8.48 | 26.0 | 0.109 | 0.3107 | 0.1 |
| 38 | 8.83 | 25.7 | 0.331 | 0.1302 | 1.6 |
| 39 | 9.02 | 25.5 | 0.149 | 0.1598 | 0.2 |
| 40 | 9.16 | 25.3 | 0.148 | 0.1810 | 0.2 |
| 41 | 9.43 | 25.1 | 0.577 | 0.1130 | 4.9 |
| 42 | 9.68 | 24.8 | 0.174 | 0.1709 | 0.3 |
| 43 | 9.86 | 24.7 | 0.222 | 0.1252 | 0.9 |
| 44 | 9.92 | 24.6 | 0.160 | 0.1373 | 0.3 |
| 45 | 10.05 | 24.5 | 0.124 | 0.1681 | 0.1 |
| 46 | 10.20 | 24.3 | 0.317 | 0.1963 | 1.5 |
| 47 | 10.33 | 24.2 | 0.181 | 0.2449 | 0.4 |
| 48 | 10.58 | 23.9 | 0.204 | 0.2715 | 0.4 |
| 49 | 11.16 | 23.3 | 0.155 | 0.2044 | 0.2 |
| 50 | 11.21 | 23.3 | 0.179 | 0.2041 | 0.3 |
| 51 | 14.67 | 19.5 | 0.317 | 0.1985 | 0.8 |
| 52 | 14.80 | 19.3 | 0.166 | 0.3454 | 0.2 |
| 53 | 15.54 | 18.5 | 0.204 | 0.3283 | 0.2 |
| 54 | 15.66 | 18.4 | 0.375 | 0.1923 | 1.1 |

The heat capacity comes to 1.47 MJ/(m³ K), and the last column to 0.446 W/(m K). The mean mode moves at 0.37 km/s and has a width of 0.13 THz, against a mean spacing between branches of 15.82/54 = 0.29 THz. Weighted by the particle conductivity, the median speed is 1.22 km/s, the median lifetime 6.9 ps and the median mean free path 8.5 nm.

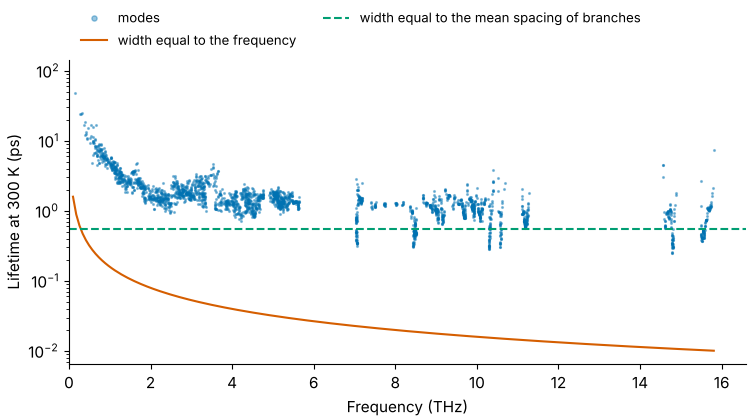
The lifetimes at 300 K of 2,500 modes of S1, picked at random from the mesh's distinct wave vectors. Modes below the dashed line overlap their neighbours, as do some above it where branches crowd. Below the solid line a mode would hardly oscillate, and none of those drawn lies there.

#### The conductivity

Conductivities are in W/(m K). x, y and z are the Cartesian axes in which the conventional cell's unit vectors are a = (1.000, 0.000, −0.001), b = (−0.078, 0.997, 0.001), c = (−0.139, −0.176, 0.975).

| T (K) | xx | yy | zz | yz | xz | xy | Mean as particles | Mean between branches | Mean in total | Width ÷ frequency, capped at 100%, mean by heat capacity |
| --- | --- | --- | --- | --- | --- | --- | --- | --- | --- | --- |
| 50 | 3.677 | 2.569 | 1.887 | 0.528 | 0.146 | −0.127 | 2.688 | 0.023 | 2.711 | 0.5% |
| 100 | 1.862 | 1.223 | 0.928 | 0.265 | 0.072 | −0.041 | 1.285 | 0.052 | 1.338 | 0.9% |
| 150 | 1.334 | 0.833 | 0.647 | 0.185 | 0.049 | −0.022 | 0.865 | 0.073 | 0.938 | 1.2% |
| 200 | 1.071 | 0.648 | 0.515 | 0.146 | 0.038 | −0.015 | 0.657 | 0.088 | 0.745 | 1.6% |
| 300 | 0.804 | 0.471 | 0.388 | 0.109 | 0.027 | −0.009 | 0.446 | 0.108 | 0.554 | 2.2% |
| 400 | 0.669 | 0.387 | 0.328 | 0.090 | 0.021 | −0.006 | 0.338 | 0.123 | 0.461 | 2.9% |
| 500 | 0.589 | 0.340 | 0.294 | 0.080 | 0.018 | −0.005 | 0.273 | 0.135 | 0.408 | 3.6% |
| 600 | 0.537 | 0.311 | 0.274 | 0.073 | 0.015 | −0.005 | 0.229 | 0.145 | 0.374 | 4.3% |
| 750 | 0.488 | 0.284 | 0.255 | 0.067 | 0.012 | −0.005 | 0.184 | 0.158 | 0.342 | 5.3% |
| 900 | 0.457 | 0.269 | 0.245 | 0.063 | 0.009 | −0.006 | 0.154 | 0.169 | 0.323 | 6.4% |

At 300 K the principal values are 0.312, 0.545 and 0.806, and the terms between branches give 20% of the mean. From 300 to 600 K the mean goes as T to the power −0.57, where particles with a classical heat capacity would give −1. The value at 50 K hangs on few modes, and is the least sure.

With the heat capacity C, the mean conductivity gives the diffusivity κ/C, which sets how fast a change of temperature spreads, and the effusivity √(κC), which sets how much heat a surface takes up.

| T (K) | κ (W/(m K)) | C (MJ/(m³ K)) | Diffusivity (mm²/s) | Effusivity (W √s/(m² K)) |
| --- | --- | --- | --- | --- |
| 100 | 1.34 | 0.916 | 1.46 | 1110 |
| 300 | 0.554 | 1.47 | 0.377 | 900 |
| 600 | 0.374 | 1.59 | 0.236 | 770 |

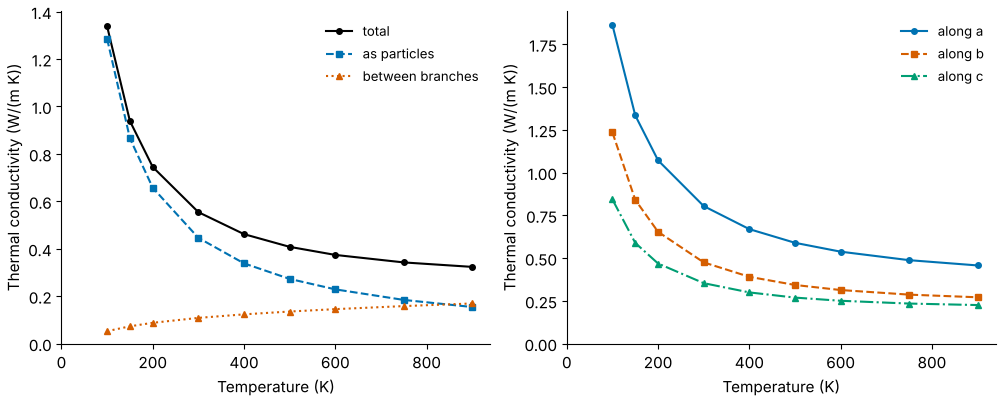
The lattice's thermal conductivity of S1, from the first run (on a mesh, with Lorentzian lines), as the mean over directions with its two parts (left), and in total along the conventional cell's axes (right).

#### Which phonons carry it

| Frequency (THz) | Particle conductivity at 300 K (mW/(m K)) |
| --- | --- |
| 0.00 to 0.79 | 228.4 |
| 0.79 to 1.58 | 107.0 |
| 1.58 to 2.37 | 29.8 |
| 2.37 to 3.16 | 16.3 |
| 3.16 to 3.95 | 15.9 |
| 3.95 to 4.74 | 10.8 |
| 4.74 to 5.53 | 5.5 |
| 5.53 to 6.33 | 0.8 |
| 6.33 to 7.12 | 0.2 |
| 7.12 to 7.91 | 10.1 |
| 7.91 to 8.70 | 7.2 |
| 8.70 to 9.49 | 5.4 |
| 9.49 to 10.28 | 4.3 |
| 10.28 to 11.07 | 1.2 |
| 11.07 to 11.86 | 0.5 |
| 11.86 to 12.65 | 0.0 |
| 12.65 to 13.44 | 0.0 |
| 13.44 to 14.23 | 0.0 |
| 14.23 to 15.02 | 1.0 |
| 15.02 to 15.81 | 1.3 |

| Mean free path up to (nm) | Share of the particle conductivity |
| --- | --- |
| 0.24 | 0.7% |
| 0.48 | 3.0% |
| 0.96 | 10.4% |
| 1.9 | 21.7% |
| 3.9 | 35.4% |
| 7.7 | 47.1% |
| 15 | 66.4% |
| 31 | 83.4% |
| 62 | 94.2% |
| 124 | 97.9% |

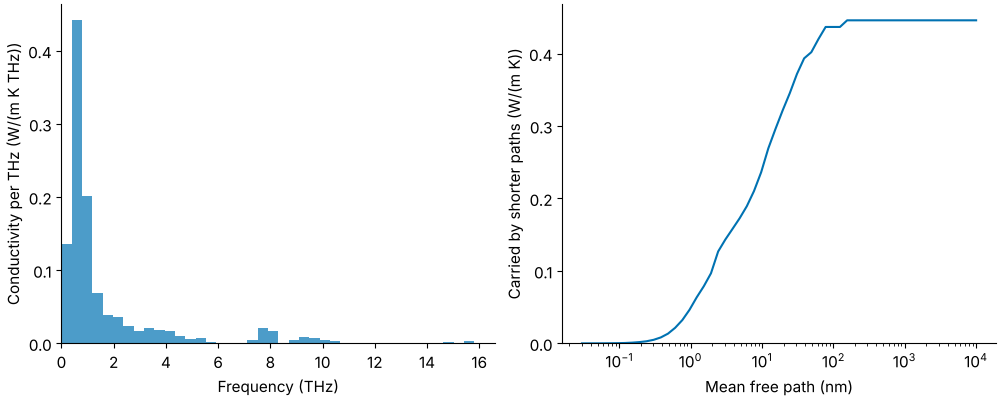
Which phonons of S1 carry the particle part of the conductivity at 300 K, by frequency (left) and accumulated over mean free path (right). Half of it comes from under 0.8 THz, and half from paths shorter than 8.5 nm.

Walls a distance L apart add a rate of about v/L to each mode. This is the mean conductivity with them, taking the terms between branches as unchanged, beside that of an isotopically pure crystal.

| T (K) | Large crystal | L = 10 nm | L = 30 nm | L = 100 nm | L = 1,000 nm | No isotopes |
| --- | --- | --- | --- | --- | --- | --- |
| 100 | 1.34 | 0.465 | 0.706 | 0.975 | 1.27 | 1.38 |
| 300 | 0.554 | 0.356 | 0.436 | 0.501 | 0.547 | 0.580 |
| 600 | 0.374 | 0.301 | 0.336 | 0.359 | 0.372 | 0.387 |

#### Convergence

At 300 K, as means over directions in W/(m K):

| Run | Wave vectors | Range of the constants (Å) | As particles | Between branches | Total |
| --- | --- | --- | --- | --- | --- |
| Main | 392 | 6.37 | 0.446 | 0.108 | 0.554 |
| Coarser mesh | 150 | 6.37 | 0.409 | 0.107 | 0.516 |
| Coarser mesh and shorter range | 150 | 5.23 | 0.420 | 0.107 | 0.527 |

The runs' differences give an error bar on the mean at 300 K. Where the finer mesh gives more, what a mesh misses is taken to go as its spacing.

| Source | Arithmetic | Change (W/(m K)) |
| --- | --- | --- |
| Mesh, carried on to an endless one | (0.554 − 0.516)/(∛(392/150) − 1) | 0.101 |
| Range of the constants | 0.527 − 0.516 | 0.011 |

The root of the sum of their squares is 0.102 W/(m K).

A finite mesh misses the longest sound waves, and relaxation times treat collisions that keep the crystal momentum as if they resisted the flow. Both tend to make the value too low, and leaving out four-phonon scattering and defects makes it too high.

### The polymorph's values

At 300 K the mean is 0.55 ± 0.10 W/(m K). That bar is the mean's alone, and covers the mesh and the range of the third-order constants, but those constants weren't tested against DFT for S1. It doesn't cover the harmonic supercell's size, four-phonon scattering, the shift of frequencies with temperature or defects, which may matter more.

At 300 K S1 conducts 0.804, 0.475 and 0.353 W/(m K) along its conventional axes a, b and c. Half of its particle part comes from mean free paths under 8.5 nm, and grains of 30 nm would bring the mean down to 0.436 W/(m K).

The formula for the coherence counts beating within one layer, chain or molecular unit as flow, even where no force joins that unit to the next. So it can overstate the conductivity across weak bonds, and with it the mean, which the bar doesn't cover. For Cl in S1 41% of the rms force isn't harmonic at 600 K, so that element's motion is rough from there. No separate long-range electric term is added to the phonons, so the splitting of longitudinal from transverse optical modes is missing at Γ and rough near it. The values are for a perfect crystal, and assume that the phase survives at each temperature.



## Powder patterns and thermal motion of polymorph S1

DFT here is VASP in r²SCAN+rVV10.

The phonons here are calculated in the learned interatomic potential that was used for the structure search.

A powder pattern is how a laboratory would recognise the phase. The lines' places follow from the cell by Bragg's law, λ = 2d sin θ, and their strengths from the structure factor F = Σ f·exp(−2π² g·U·g)·exp(2πi g·r), summed over the atoms. Here g is the reciprocal vector of length 1/d, r an atom's place, U its tensor of mean square displacements, and f its scattering strength. For X-rays f starts at the atomic number and falls with sin θ/λ, and for neutrons it's a fixed length, which doesn't grow with the atomic number. Both come from standard tables for neutral, natural atoms. The wavelength is set to λ = 1.5406 Å (copper Kα₁) throughout.

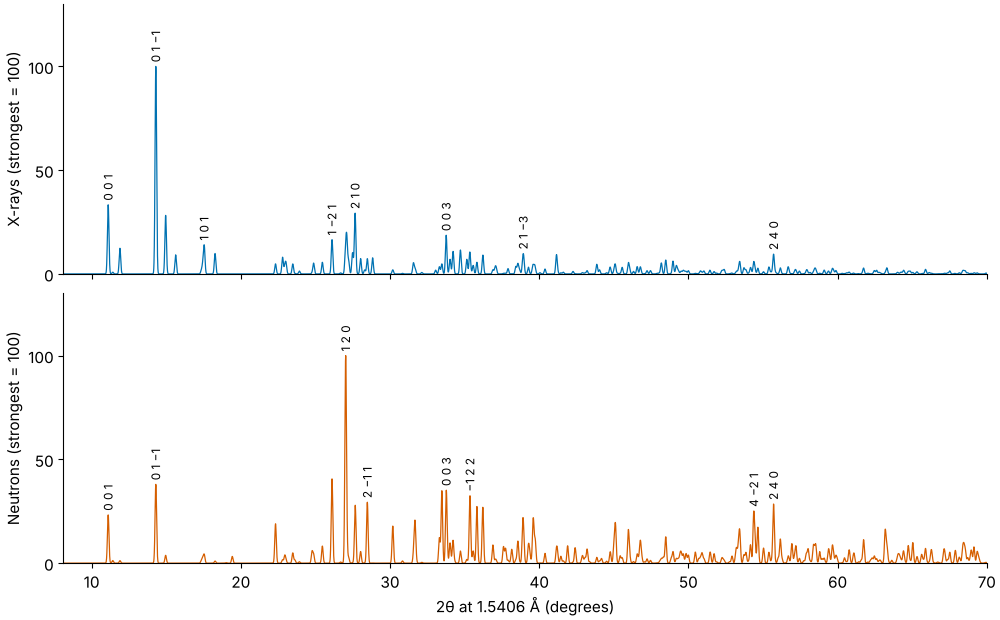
The calculated powder pattern of S1, for X-rays (top) and neutrons (bottom). Lines are given a full width of 0.12°, and some strong peaks are labelled, in the conventional cell of S1, by the reflection that adds the most at their top.

### Polymorph S1

DFT's static cell, in P-1, has a = 7.480, b = 7.834 and c = 8.064 Å, with α = 98.8°, β = 97.5° and γ = 94.8°. The thermal strain comes from the learned potential's phonons in twelve strained cells. To first order it is the elastic compliance times Σ E·γ/V, where E is a mode's energy with its zero-point part, γ its Grüneisen tensor and V the volume. At 300 K that gives 0.92%, 1.11% and 1.64% along a, b and c. The cell then has a = 7.549, b = 7.920 and c = 8.196 Å, with α = 100.5°, β = 98.1° and γ = 94.3°, which is 3.1% larger in volume. The fractional coordinates are left as DFT's.

#### Thermal motion

An atom of mass m has U = Σ E·e·e*/(m·ω²), averaged over the mesh's wave vectors and summed over the branches, where E is a mode's energy with its zero-point part and e the atom's part of its eigenvector. These come from the learned potential's harmonic phonons, on a mesh of 10×10×10. A finite mesh misses a little of the longest waves' motion. At 300 K the distinct sites have the following, in Å², with B = 8π²U for the mean.

| Element and Wyckoff letter | x | y | z | Least U | Middle | Greatest | Mean U | B |
| --- | --- | --- | --- | --- | --- | --- | --- | --- |
| S i | 0.8026 | 0.6024 | 0.2960 | 0.0204 | 0.0255 | 0.0283 | 0.0248 | 1.95 |
| Cl i | 0.4520 | 0.3495 | 0.6681 | 0.0222 | 0.0467 | 0.0541 | 0.0410 | 3.24 |
| Cl i | 0.1442 | 0.4387 | 0.3312 | 0.0186 | 0.0248 | 0.0531 | 0.0322 | 2.54 |
| Cl i | 0.2090 | 0.3894 | 0.9575 | 0.0243 | 0.0357 | 0.0584 | 0.0394 | 3.11 |
| Cl i | 0.7458 | 0.1232 | 0.8972 | 0.0182 | 0.0287 | 0.0336 | 0.0269 | 2.12 |
| Cl i | 0.9313 | 0.0418 | 0.2754 | 0.0211 | 0.0289 | 0.0449 | 0.0316 | 2.50 |
| Cl i | 0.4596 | 0.7864 | 0.7619 | 0.0194 | 0.0208 | 0.0614 | 0.0339 | 2.67 |
| Pd i | 0.1565 | 0.6760 | 0.7117 | 0.0172 | 0.0179 | 0.0259 | 0.0203 | 1.60 |
| Pd d | 0.5000 | 0.0000 | 0.0000 | 0.0145 | 0.0195 | 0.0309 | 0.0216 | 1.71 |
| Pd a | 0.0000 | 0.0000 | 0.0000 | 0.0160 | 0.0196 | 0.0273 | 0.0210 | 1.66 |

| T (K) | Mean U of S | Mean U of Cl | Mean U of Pd |
| --- | --- | --- | --- |
| 0 | 0.0032 | 0.0043 | 0.0019 |
| 100 | 0.0091 | 0.0123 | 0.0072 |
| 200 | 0.0168 | 0.0231 | 0.0140 |
| 300 | 0.0248 | 0.0342 | 0.0208 |
| 400 | 0.0328 | 0.0453 | 0.0277 |
| 600 | 0.0489 | 0.0678 | 0.0414 |
| 900 | 0.0732 | 0.1015 | 0.0621 |

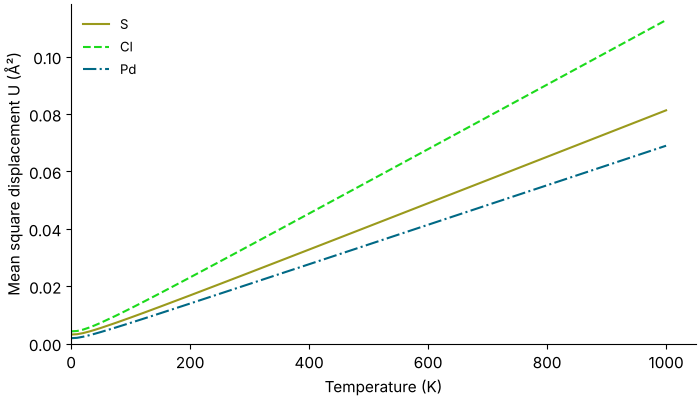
The harmonic mean square displacement along one direction in S1, averaged over directions and over each element's atoms. What remains at 0 K is zero-point motion.

#### The strongest X-ray line, worked through

For 0 1 −1, d = 6.1877 Å, so 2θ = 14.30° and sin θ/λ = 0.0808 per Å. Each element's sum is over its atoms in the calculated cell of 18, and holds their phases and thermal factors.

| Element | f (electrons) | Sum, real part | Imaginary part |
| --- | --- | --- | --- |
| S | 14.74 | −0.684 | 0.000 |
| Cl | 15.79 | 1.332 | 0.000 |
| Pd | 44.08 | 3.897 | 0.000 |

Adding f times each sum gives |F| = 182.7 electrons. The line's strength is |F|² times the number of equivalent reflections, 2, times the Lorentz and polarisation factor (1 + cos²2θ)/(sin²θ·cos θ) = 126.1. Neutrons have the same form without the factor 1 + cos²2θ.

#### Lines

From 2θ = 3.1° to 70°, 259 distinct reflections reach 1% of the strongest for X-rays or for neutrons. These are the 150 strongest. Reflections that overlap are listed apart.

| h k l | d (Å) | 2θ (°) | Equivalents | X-ray F (electrons) | X-ray strength (strongest = 100) | Neutron F (fm) | Neutron strength (strongest = 100) |
| --- | --- | --- | --- | --- | --- | --- | --- |
| 0 0 1 | 7.9577 | 11.11 | 2 | 81.6 | 33.3 | 20.6 | 27.6 |
| 1 0 0 | 7.4332 | 11.90 | 2 | 53.3 | 12.4 | 5.0 | 1.4 |
| 0 1 −1 | 6.1877 | 14.30 | 2 | 182.7 | 100.0 | 33.8 | 45.1 |
| 1 0 −1 | 5.9168 | 14.96 | 2 | 101.6 | 28.2 | 11.1 | 4.5 |
| 1 −1 0 | 5.6643 | 15.63 | 2 | 60.7 | 9.2 | 0.2 | 0.0 |
| 0 1 1 | 5.0765 | 17.46 | 2 | 47.4 | 4.5 | 10.2 | 2.8 |
| 1 0 1 | 5.0498 | 17.55 | 2 | 81.5 | 13.1 | 13.3 | 4.6 |
| 1 1 −1 | 4.8512 | 18.27 | 2 | 73.6 | 9.8 | 7.0 | 1.2 |
| −1 1 1 | 4.5655 | 19.43 | 2 | 2.2 | 0.0 | 13.3 | 3.8 |
| 0 0 2 | 3.9788 | 22.33 | 2 | 63.6 | 4.9 | 37.0 | 22.5 |
| 1 1 1 | 3.8976 | 22.80 | 2 | 83.5 | 8.0 | 11.0 | 1.9 |
| 0 2 0 | 3.8727 | 22.95 | 2 | 55.5 | 3.5 | 16.6 | 4.3 |
| 0 1 −2 | 3.8590 | 23.03 | 2 | 65.6 | 4.8 | 9.2 | 1.3 |
| 0 2 −1 | 3.7855 | 23.48 | 2 | 66.9 | 4.8 | 19.8 | 5.8 |
| 2 0 −1 | 3.5913 | 24.77 | 2 | 20.0 | 0.4 | 18.0 | 4.4 |
| 1 1 −2 | 3.5760 | 24.88 | 2 | 73.6 | 5.2 | 19.0 | 4.8 |
| 2 −1 0 | 3.4951 | 25.46 | 2 | 78.5 | 5.6 | 27.6 | 9.8 |
| 1 −2 1 | 3.4098 | 26.11 | 2 | 138.4 | 16.5 | 62.9 | 48.3 |
| 1 0 2 | 3.2984 | 27.01 | 2 | 79.1 | 5.0 | 8.5 | 0.8 |
| 1 2 0 | 3.2973 | 27.02 | 2 | 87.5 | 6.1 | 93.6 | 100.0 |
| 1 −1 2 | 3.2915 | 27.07 | 2 | 11.0 | 0.1 | 46.5 | 24.7 |
| 0 1 2 | 3.2876 | 27.10 | 2 | 142.3 | 16.1 | 17.9 | 3.7 |
| −2 1 1 | 3.2730 | 27.22 | 2 | 88.8 | 6.2 | 16.8 | 3.2 |
| 0 2 1 | 3.2418 | 27.49 | 2 | 98.8 | 7.5 | 2.0 | 0.0 |
| 2 1 0 | 3.2231 | 27.65 | 2 | 159.1 | 19.4 | 23.1 | 5.8 |
| −1 1 2 | 3.2213 | 27.67 | 2 | 115.4 | 10.2 | 50.2 | 27.5 |
| 2 0 1 | 3.1808 | 28.03 | 2 | 99.8 | 7.4 | 25.0 | 6.6 |
| 2 −1 1 | 3.1317 | 28.48 | 2 | 101.2 | 7.4 | 58.1 | 34.9 |
| 0 2 −2 | 3.0939 | 28.83 | 2 | 105.4 | 7.8 | 2.8 | 0.1 |
| 2 0 −2 | 2.9584 | 30.19 | 2 | 56.0 | 2.0 | 47.8 | 21.2 |
| 2 −2 0 | 2.8322 | 31.56 | 2 | 92.4 | 4.9 | 8.9 | 0.7 |
| 1 1 2 | 2.8299 | 31.59 | 2 | 20.6 | 0.2 | 25.1 | 5.4 |
| 2 1 −2 | 2.8234 | 31.66 | 2 | 54.7 | 1.7 | 46.1 | 18.0 |
| 1 2 1 | 2.8197 | 31.71 | 2 | 42.4 | 1.0 | 27.5 | 6.4 |
| 2 −2 1 | 2.6877 | 33.31 | 2 | 82.1 | 3.5 | 43.3 | 14.4 |
| 0 1 −3 | 2.6749 | 33.47 | 2 | 97.6 | 4.8 | 73.6 | 41.4 |
| 0 0 3 | 2.6526 | 33.76 | 2 | 192.6 | 18.5 | 67.5 | 34.2 |
| −2 2 1 | 2.6491 | 33.81 | 2 | 21.5 | 0.2 | 37.4 | 10.5 |
| 1 0 −3 | 2.6330 | 34.02 | 2 | 120.2 | 7.1 | 39.5 | 11.6 |
| 2 2 −1 | 2.6178 | 34.23 | 2 | 149.5 | 10.8 | 40.9 | 12.3 |
| 0 3 0 | 2.5818 | 34.72 | 2 | 156.9 | 11.5 | 31.1 | 6.9 |
| 2 −1 2 | 2.5512 | 35.15 | 2 | 118.3 | 6.4 | 16.7 | 1.9 |
| 0 2 2 | 2.5382 | 35.33 | 2 | 104.8 | 5.0 | 28.0 | 5.4 |
| −1 2 2 | 2.5362 | 35.36 | 2 | 115.8 | 6.0 | 70.1 | 33.9 |
| 1 −3 0 | 2.5212 | 35.58 | 2 | 91.1 | 3.7 | 30.3 | 6.3 |
| 1 −3 1 | 2.5046 | 35.82 | 2 | 113.4 | 5.6 | 69.4 | 32.4 |
| 3 0 −1 | 2.4791 | 36.20 | 2 | 31.0 | 0.4 | 35.4 | 8.3 |
| 3 0 0 | 2.4777 | 36.23 | 2 | 142.7 | 8.7 | 60.6 | 24.2 |
| 3 −1 0 | 2.4343 | 36.90 | 2 | 69.3 | 2.0 | 40.3 | 10.4 |
| 0 3 −2 | 2.3896 | 37.61 | 2 | 26.0 | 0.3 | 32.9 | 6.7 |
| −1 1 3 | 2.3813 | 37.75 | 2 | 7.1 | 0.0 | 35.6 | 7.8 |
| 1 2 −3 | 2.3566 | 38.16 | 2 | 16.6 | 0.1 | 36.3 | 7.9 |
| 2 0 −3 | 2.3404 | 38.43 | 2 | 96.8 | 3.5 | 17.8 | 1.9 |
| 3 1 −1 | 2.3323 | 38.57 | 2 | 107.2 | 4.3 | 44.9 | 11.9 |
| −1 3 1 | 2.3136 | 38.89 | 2 | 120.7 | 5.3 | 58.0 | 19.5 |
| 2 1 −3 | 2.3100 | 38.96 | 2 | 134.5 | 6.6 | 44.9 | 11.6 |
| 3 1 0 | 2.2920 | 39.28 | 2 | 95.5 | 3.3 | 41.3 | 9.7 |
| 1 2 2 | 2.2872 | 39.36 | 2 | 0.8 | 0.0 | 31.3 | 5.6 |
| 1 −3 2 | 2.2758 | 39.57 | 2 | 95.1 | 3.2 | 28.7 | 4.6 |
| 1 3 −2 | 2.2740 | 39.60 | 2 | 14.4 | 0.1 | 26.5 | 3.9 |
| 2 1 2 | 2.2738 | 39.60 | 2 | 53.6 | 1.0 | 54.7 | 16.8 |
| 3 0 1 | 2.2666 | 39.74 | 2 | 72.4 | 1.8 | 45.2 | 11.4 |
| 2 −3 0 | 2.2315 | 40.39 | 2 | 84.0 | 2.4 | 32.2 | 5.6 |
| 2 −3 1 | 2.1914 | 41.16 | 2 | 157.5 | 8.0 | 35.7 | 6.7 |
| 3 1 −2 | 2.1880 | 41.23 | 2 | 55.7 | 1.0 | 30.5 | 4.9 |
| −2 1 3 | 2.1767 | 41.45 | 2 | 41.0 | 0.5 | 27.6 | 3.9 |
| 1 1 3 | 2.1542 | 41.90 | 2 | 3.2 | 0.0 | 44.2 | 9.9 |
| −3 2 1 | 2.1298 | 42.41 | 2 | 15.3 | 0.1 | 42.2 | 8.9 |
| 3 −2 1 | 2.0987 | 43.07 | 2 | 41.0 | 0.5 | 25.3 | 3.1 |
| 3 1 1 | 2.0921 | 43.21 | 2 | 74.2 | 1.6 | 40.9 | 8.0 |
| 0 3 −3 | 2.0626 | 43.86 | 2 | 129.1 | 4.6 | 26.6 | 3.3 |
| 1 1 −4 | 2.0229 | 44.76 | 2 | 93.3 | 2.3 | 36.4 | 6.0 |
| 0 2 3 | 2.0127 | 45.00 | 2 | 55.6 | 0.8 | 41.3 | 7.7 |
| 2 −3 2 | 2.0112 | 45.04 | 2 | 62.4 | 1.0 | 31.2 | 4.4 |
| 2 3 −2 | 2.0088 | 45.10 | 2 | 118.6 | 3.7 | 19.0 | 1.6 |
| 1 3 −3 | 2.0081 | 45.11 | 2 | 26.7 | 0.2 | 64.7 | 18.7 |
| 0 3 2 | 1.9950 | 45.43 | 2 | 23.8 | 0.1 | 28.3 | 3.5 |
| 0 0 4 | 1.9894 | 45.56 | 2 | 111.3 | 3.2 | 26.4 | 3.1 |
| 3 2 −2 | 1.9725 | 45.97 | 2 | 94.1 | 2.2 | 60.2 | 15.7 |
| 3 0 2 | 1.9687 | 46.07 | 2 | 82.5 | 1.7 | 28.9 | 3.6 |
| 2 2 2 | 1.9488 | 46.57 | 2 | 120.3 | 3.5 | 34.9 | 5.1 |
| 3 1 −3 | 1.9407 | 46.77 | 2 | 113.8 | 3.1 | 51.3 | 11.0 |
| 4 0 −1 | 1.8762 | 48.48 | 2 | 165.2 | 6.1 | 59.9 | 14.2 |
| 0 1 4 | 1.8421 | 49.44 | 2 | 37.6 | 0.3 | 34.1 | 4.4 |
| 3 2 1 | 1.8392 | 49.52 | 2 | 76.2 | 1.2 | 36.3 | 5.0 |
| 2 3 −3 | 1.8346 | 49.65 | 2 | 86.7 | 1.6 | 36.7 | 5.1 |
| 1 4 0 | 1.8282 | 49.84 | 2 | 65.5 | 0.9 | 30.9 | 3.6 |
| 1 4 −2 | 1.8228 | 50.00 | 2 | 85.3 | 1.5 | 33.8 | 4.3 |
| −1 4 1 | 1.8070 | 50.46 | 2 | 36.7 | 0.3 | 41.4 | 6.3 |
| 2 −4 1 | 1.7921 | 50.91 | 2 | 56.8 | 0.6 | 39.1 | 5.6 |
| 2 −3 3 | 1.7738 | 51.48 | 2 | 36.0 | 0.3 | 33.9 | 4.1 |
| 4 1 0 | 1.7660 | 51.72 | 2 | 76.8 | 1.1 | 39.1 | 5.4 |
| −4 2 1 | 1.7287 | 52.92 | 2 | 33.3 | 0.2 | 33.9 | 3.9 |
| 3 3 −2 | 1.7189 | 53.25 | 2 | 75.0 | 1.0 | 41.5 | 5.8 |
| 3 −1 3 | 1.7155 | 53.36 | 2 | 90.9 | 1.5 | 53.0 | 9.5 |
| −1 3 3 | 1.7136 | 53.43 | 2 | 88.8 | 1.4 | 33.9 | 3.9 |
| −2 4 1 | 1.7129 | 53.45 | 2 | 152.7 | 4.2 | 60.9 | 12.4 |
| 2 −4 2 | 1.7049 | 53.72 | 2 | 128.1 | 2.9 | 37.3 | 4.6 |
| 1 4 1 | 1.7008 | 53.86 | 2 | 90.9 | 1.4 | 39.6 | 5.2 |
| 0 3 3 | 1.6922 | 54.16 | 2 | 120.5 | 2.5 | 55.2 | 10.0 |
| 2 −1 4 | 1.6861 | 54.37 | 2 | 57.8 | 0.6 | 54.8 | 9.8 |
| 4 −2 1 | 1.6858 | 54.38 | 2 | 155.9 | 4.2 | 67.9 | 15.1 |
| 3 0 3 | 1.6833 | 54.47 | 2 | 92.0 | 1.4 | 52.1 | 8.8 |
| 1 −3 4 | 1.6779 | 54.65 | 2 | 127.8 | 2.8 | 79.6 | 20.5 |
| −1 2 4 | 1.6674 | 55.03 | 2 | 76.2 | 1.0 | 41.7 | 5.6 |
| 3 −2 3 | 1.6668 | 55.05 | 2 | 23.4 | 0.1 | 31.3 | 3.1 |
| 4 1 1 | 1.6573 | 55.39 | 2 | 142.0 | 3.3 | 44.2 | 6.2 |
| 2 0 4 | 1.6492 | 55.69 | 2 | 103.4 | 1.7 | 34.2 | 3.7 |
| 2 4 0 | 1.6487 | 55.71 | 2 | 190.0 | 5.9 | 93.1 | 27.2 |
| −4 2 2 | 1.6365 | 56.16 | 2 | 128.3 | 2.6 | 66.2 | 13.6 |
| −3 1 4 | 1.6161 | 56.93 | 2 | 24.7 | 0.1 | 60.4 | 11.1 |
| 1 0 −5 | 1.6090 | 57.21 | 2 | 92.2 | 1.3 | 53.5 | 8.6 |
| 0 0 5 | 1.5915 | 57.89 | 2 | 45.6 | 0.3 | 37.2 | 4.1 |
| 4 −3 0 | 1.5883 | 58.02 | 2 | 46.4 | 0.3 | 48.2 | 6.8 |
| 0 5 −1 | 1.5795 | 58.38 | 2 | 74.3 | 0.8 | 56.3 | 9.3 |
| 2 4 −3 | 1.5773 | 58.47 | 2 | 120.5 | 2.1 | 44.0 | 5.6 |
| −2 4 2 | 1.5754 | 58.54 | 2 | 104.6 | 1.6 | 54.2 | 8.6 |
| 2 1 −5 | 1.5692 | 58.80 | 2 | 45.4 | 0.3 | 46.2 | 6.2 |
| 3 −3 3 | 1.5552 | 59.38 | 2 | 93.6 | 1.2 | 48.7 | 6.7 |
| 4 −3 1 | 1.5533 | 59.46 | 2 | 9.1 | 0.0 | 34.8 | 3.4 |
| 2 1 4 | 1.5488 | 59.65 | 2 | 100.2 | 1.4 | 47.1 | 6.3 |
| 0 4 −4 | 1.5469 | 59.73 | 2 | 100.0 | 1.4 | 35.6 | 3.6 |
| 2 4 1 | 1.5436 | 59.87 | 2 | 66.8 | 0.6 | 35.7 | 3.6 |
| −1 1 5 | 1.5231 | 60.76 | 2 | 75.5 | 0.8 | 42.4 | 4.9 |
| 1 −2 5 | 1.5152 | 61.11 | 2 | 17.8 | 0.0 | 37.6 | 3.8 |
| −4 2 3 | 1.5012 | 61.74 | 2 | 141.3 | 2.6 | 69.8 | 13.1 |
| 2 −5 0 | 1.4856 | 62.47 | 2 | 102.5 | 1.3 | 35.6 | 3.3 |
| 5 0 −2 | 1.4706 | 63.17 | 2 | 15.7 | 0.0 | 53.3 | 7.4 |
| 4 1 −4 | 1.4701 | 63.20 | 2 | 67.7 | 0.6 | 67.1 | 11.7 |
| 4 −3 2 | 1.4679 | 63.31 | 2 | 133.0 | 2.2 | 46.9 | 5.7 |
| 2 3 3 | 1.4507 | 64.15 | 2 | 38.0 | 0.2 | 37.7 | 3.6 |
| 4 3 0 | 1.4392 | 64.72 | 2 | 67.0 | 0.5 | 43.8 | 4.8 |
| 5 −2 0 | 1.4387 | 64.75 | 2 | 75.5 | 0.7 | 45.5 | 5.2 |
| −2 3 4 | 1.4330 | 65.03 | 2 | 57.4 | 0.4 | 57.2 | 8.2 |
| 5 −1 1 | 1.4327 | 65.05 | 2 | 21.5 | 0.1 | 38.1 | 3.6 |
| 3 4 −3 | 1.4273 | 65.33 | 2 | 79.0 | 0.7 | 36.9 | 3.4 |
| 5 0 1 | 1.4215 | 65.62 | 2 | 5.6 | 0.0 | 41.8 | 4.3 |
| 2 5 −1 | 1.4163 | 65.90 | 2 | 110.6 | 1.4 | 43.2 | 4.6 |
| 4 3 −3 | 1.4087 | 66.30 | 2 | 49.5 | 0.3 | 47.4 | 5.4 |
| 5 0 −3 | 1.3939 | 67.10 | 2 | 16.2 | 0.0 | 37.0 | 3.3 |
| −3 1 5 | 1.3930 | 67.15 | 2 | 41.0 | 0.2 | 45.3 | 4.9 |
| 2 0 5 | 1.3862 | 67.52 | 2 | 116.6 | 1.4 | 51.1 | 6.2 |
| 3 −5 0 | 1.3793 | 67.90 | 2 | 17.4 | 0.0 | 47.2 | 5.2 |
| 3 1 4 | 1.3706 | 68.39 | 2 | 79.2 | 0.6 | 43.0 | 4.3 |
| 1 4 3 | 1.3692 | 68.47 | 2 | 97.2 | 1.0 | 58.3 | 7.9 |
| 0 4 −5 | 1.3676 | 68.56 | 2 | 111.4 | 1.3 | 53.3 | 6.6 |
| 1 1 −6 | 1.3648 | 68.72 | 2 | 72.8 | 0.5 | 36.8 | 3.1 |
| 2 5 −3 | 1.3606 | 68.96 | 2 | 47.1 | 0.2 | 54.6 | 6.8 |
| 0 5 −4 | 1.3576 | 69.14 | 2 | 60.9 | 0.4 | 63.3 | 9.2 |
| 4 1 3 | 1.3537 | 69.37 | 2 | 32.7 | 0.1 | 37.3 | 3.2 |

### Limits

As a test, six supercells were drawn from the harmonic phonons' own distribution of displacements, with zero-point motion. This is the rms force that the harmonic constants miss in them, as a share of the whole, at the first of 100, 300 and 600 K where it passes 40%. The test's supercell is smaller than the phonons', and has harmonic constants of its own. A large share need not shift an element's mean frequency much.

| T (K) | All atoms of S1 | S | Cl | Pd |
| --- | --- | --- | --- | --- |
| 600 | 36% | 37% | 41% | 26% |

Texture, absorption, anomalous scattering and diffuse scattering are left out. For Cl in S1 41% of the rms force isn't harmonic at 600 K, so that element's motion is rough from there. No separate long-range electric term is added to the phonons, so the splitting of longitudinal from transverse optical modes is missing at Γ and rough near it.

## Local structure and the atoms' vibrations of polymorph S1

The phonons here are calculated in the learned interatomic potential that was used for the structure search.

Total scattering and X-ray absorption fine structure see distances between atoms, blurred by vibration. Neighbours tend to move together, so the blur is less than their separate motions would give. For two atoms joined by the unit vector d, the mean square relative displacement is σ² = d·U₁·d + d·U₂·d − 2⟨(d·u₁)(d·u₂)⟩, where U is an atom's own mean square displacement and the last term is summed over all the phonons with their phases.

### Polymorph S1

The phonons are the learned potential's, from a supercell of 1638 atoms and a mesh of 10×10×10 wave vectors. Distances are those of its static structure, with no thermal expansion.

#### Near contacts

Each row is a set of contacts that symmetry makes equal, in the first shell of its two elements. Two elements are listed if their shortest distance is within 1.25 times the larger of their nearest-neighbour distances. A shell ends at the widest gap in their distances that begins within 1.35 times the shortest. σ² is in Å². The last column is the share of the two atoms' separate motion at 300 K that their moving together removes.

| Pair | Length (Å) | In the primitive cell | σ² at 20 K | σ² at 100 K | σ² at 200 K | σ² at 300 K | σ² at 450 K | σ² at 600 K | Correlation |
| --- | --- | --- | --- | --- | --- | --- | --- | --- | --- |
| S–Cl | 2.008 | 2 | 0.0019 | 0.0020 | 0.0021 | 0.0023 | 0.0029 | 0.0036 | 96% |
| S–Cl | 2.023 | 2 | 0.0020 | 0.0021 | 0.0022 | 0.0025 | 0.0032 | 0.0039 | 95% |
| Pd–S | 2.236 | 2 | 0.0020 | 0.0021 | 0.0026 | 0.0032 | 0.0044 | 0.0057 | 93% |
| Pd–Cl | 2.289 | 2 | 0.0019 | 0.0019 | 0.0022 | 0.0028 | 0.0038 | 0.0049 | 93% |
| Pd–Cl | 2.301 | 2 | 0.0020 | 0.0021 | 0.0025 | 0.0032 | 0.0044 | 0.0057 | 92% |
| Pd–Cl | 2.303 | 2 | 0.0020 | 0.0021 | 0.0026 | 0.0033 | 0.0046 | 0.0059 | 93% |
| Pd–Cl | 2.306 | 2 | 0.0020 | 0.0021 | 0.0026 | 0.0033 | 0.0046 | 0.0059 | 92% |
| Pd–Cl | 2.310 | 2 | 0.0021 | 0.0021 | 0.0026 | 0.0033 | 0.0046 | 0.0060 | 93% |
| Pd–Cl | 2.310 | 2 | 0.0020 | 0.0021 | 0.0026 | 0.0033 | 0.0045 | 0.0058 | 91% |
| Pd–Cl | 2.336 | 2 | 0.0021 | 0.0022 | 0.0028 | 0.0036 | 0.0051 | 0.0066 | 92% |

Where a shell is narrow, a measurement sees its thermal σ² and the static variance of its lengths added together. By kind, and split at any gap of over 0.2 Å, these are:

| Pair | Contacts in the primitive cell | Mean length (Å) | Static variance (Å²) | Thermal σ² at 20 K (Å²) | At 300 K | Range of lengths (Å) | Range of σ² at 300 K |
| --- | --- | --- | --- | --- | --- | --- | --- |
| S–Cl | 4 | 2.016 | 0.0001 | 0.0020 | 0.0024 | 2.008 to 2.023 | 0.0023 to 0.0025 |
| Pd–S | 2 | 2.236 | 0.0000 | 0.0020 | 0.0032 | 2.236 to 2.236 | 0.0032 to 0.0032 |
| Pd–Cl | 14 | 2.308 | 0.0002 | 0.0020 | 0.0033 | 2.289 to 2.336 | 0.0028 to 0.0036 |

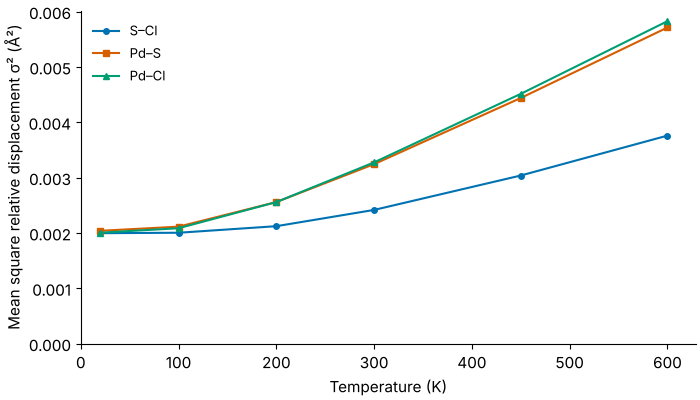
The mean σ² of each kind of near contact in S1. A stiff bond has a small value that rises slowly.

#### Pair distribution

Every pair within 13.5 Å adds a Gaussian of variance σ² at its distance. With ρᵢⱼ(r) the pairs of two elements per Å and per atom, each counted from both of its atoms, ρ the atoms per Å³ and w an element's weight, G(r) = Σ wᵢ·wⱼ·ρᵢⱼ(r)/(⟨w⟩²·r) − 4πr·ρ. Here ρ = 1/25.391. For X-rays w is taken as the atomic number, and for neutrons it is the natural element's scattering length in pymatgen's table. At 300 K, in 1/Å²:

| r (Å) | X-rays | neutrons |
| --- | --- | --- |
| 1.20 | −0.59 | −0.59 |
| 1.30 | −0.64 | −0.64 |
| 1.40 | −0.69 | −0.69 |
| 1.50 | −0.74 | −0.74 |
| 1.60 | −0.79 | −0.79 |
| 1.70 | −0.84 | −0.84 |
| 1.80 | −0.89 | −0.89 |
| 1.90 | −0.88 | −0.89 |
| 2.00 | −0.14 | −0.27 |
| 2.10 | −0.77 | −0.85 |
| 2.20 | 0.96 | −0.16 |
| 2.30 | 5.92 | 2.99 |
| 2.40 | 0.66 | −0.06 |
| 2.50 | −1.20 | −1.21 |
| 2.60 | −1.28 | −1.28 |
| 2.70 | −1.30 | −1.30 |
| 2.80 | −1.26 | −1.23 |
| 2.90 | −1.13 | −1.03 |
| 3.00 | −0.85 | −0.42 |
| 3.10 | −0.24 | 0.69 |
| 3.20 | 0.42 | 1.65 |
| 3.30 | 0.75 | 2.03 |
| 3.40 | 1.02 | 1.70 |
| 3.50 | 1.32 | 1.18 |
| 3.60 | 1.48 | 0.80 |
| 3.70 | 1.54 | 0.54 |
| 3.80 | 0.55 | 0.17 |
| 3.90 | −0.44 | −0.22 |
| 4.00 | −0.75 | −0.48 |
| 4.10 | −0.80 | −0.61 |
| 4.20 | −0.74 | −0.62 |
| 4.30 | −0.62 | −0.54 |
| 4.40 | −0.53 | −0.41 |
| 4.50 | −0.46 | 0.00 |
| 4.60 | −0.48 | 0.54 |
| 4.70 | −0.90 | −0.17 |
| 4.80 | −0.93 | −0.45 |
| 4.90 | −0.61 | −0.25 |
| 5.00 | −0.27 | −0.11 |
| 5.10 | −0.06 | −0.03 |
| 5.20 | −0.02 | −0.03 |
| 5.30 | −0.03 | −0.07 |
| 5.40 | 0.02 | −0.05 |
| 5.50 | 0.20 | 0.11 |
| 5.60 | 0.50 | 0.39 |
| 5.70 | 0.62 | 0.53 |
| 5.80 | 0.20 | 0.24 |
| 5.90 | −0.41 | −0.24 |
| 6.00 | −0.67 | −0.53 |
| 6.10 | −0.57 | −0.63 |
| 6.20 | −0.42 | −0.64 |
| 6.30 | −0.45 | −0.66 |
| 6.40 | −0.47 | −0.67 |
| 6.50 | −0.30 | −0.52 |
| 6.60 | −0.06 | −0.23 |
| 6.70 | 0.07 | 0.05 |
| 6.80 | 0.12 | 0.22 |
| 6.90 | 0.18 | 0.31 |
| 7.00 | 0.27 | 0.34 |
| 7.10 | 0.34 | 0.37 |
| 7.20 | 0.42 | 0.41 |
| 7.30 | 0.61 | 0.49 |
| 7.40 | 0.75 | 0.51 |
| 7.50 | 0.59 | 0.37 |
| 7.60 | 0.34 | 0.16 |
| 7.70 | 0.35 | 0.05 |
| 7.80 | 0.59 | 0.09 |
| 7.90 | 0.82 | 0.21 |
| 8.00 | 0.85 | 0.31 |

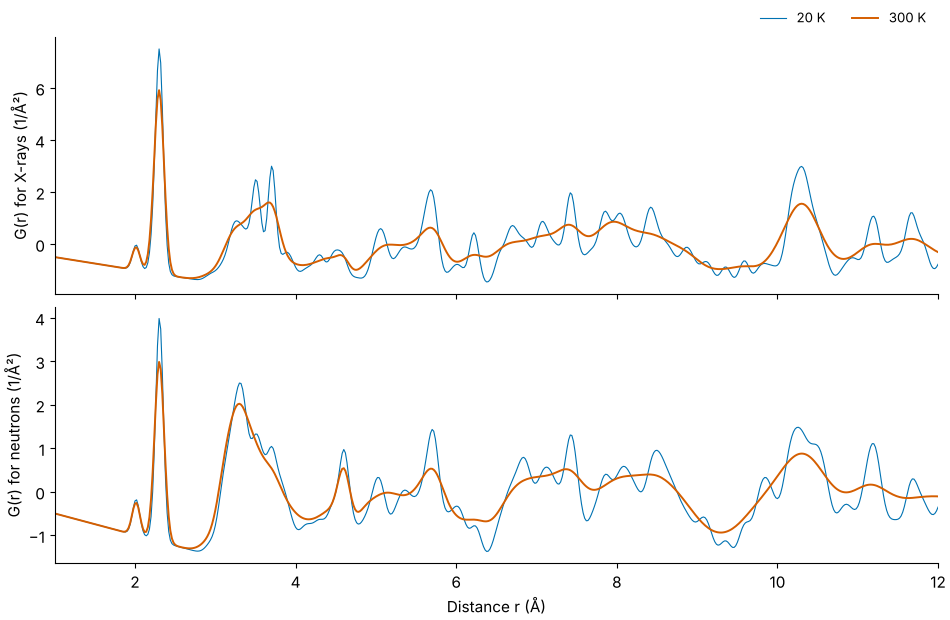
The reduced pair distribution function of S1 at 20 and 300 K, weighted for X-rays and for neutrons. The peaks' widths come from harmonic vibration alone, with no instrument's blur.

#### Kinetic energies and isotopes

An atom's kinetic energy K is half of its share of every mode's energy, and its mean force constant is its mass times its mean square angular frequency. K exceeds the classical 3kT/2 by an amount that, when hot, goes as the force constant over the mass, so among one element's sites the stiffest draws the heavy isotopes most. Modes too soft to count elsewhere are given their classical energy here. For a nominal isotope one unit heavier than the element's mean mass m, whether or not it has one, ln β = (K/kT − 3/2)/(m + 1), to first order in the mass. For the first site below at 300 K that is (48.133/25.852 − 1.5)/(32.06 + 1) = 10.95×10⁻³. Between two phases at equilibrium the difference of their 1000 ln β is the vibrational part of the fractionation, per thousand. In the heaviest elements the nucleus's size matters more.

| Element | Atoms | Nearest neighbour (Å) | K at 20 K (meV) | K at 300 K | K at 600 K | Force constant (N/m) | 1000 ln β at 300 K | At 600 K |
| --- | --- | --- | --- | --- | --- | --- | --- | --- |
| S | 2 | 2.008 | 30.583 | 48.133 | 82.497 | 256 | 10.95 | 2.89 |
| Cl | 2 | 2.008 | 16.435 | 42.542 | 79.537 | 113 | 3.99 | 1.05 |
| Cl | 2 | 2.289 | 16.367 | 41.759 | 79.084 | 87 | 3.16 | 0.81 |
| Cl | 2 | 2.023 | 16.537 | 42.474 | 79.493 | 111 | 3.92 | 1.03 |
| Cl | 2 | 2.303 | 20.869 | 43.117 | 79.780 | 126 | 4.60 | 1.18 |
| Cl | 2 | 2.310 | 20.091 | 42.848 | 79.639 | 118 | 4.32 | 1.11 |
| Cl | 2 | 2.301 | 20.428 | 43.149 | 79.800 | 127 | 4.64 | 1.19 |
| Pd | 2 | 2.236 | 15.415 | 41.655 | 79.033 | 252 | 1.04 | 0.27 |
| Pd | 1 | 2.301 | 15.201 | 41.566 | 78.986 | 243 | 1.00 | 0.26 |
| Pd | 1 | 2.306 | 14.917 | 41.501 | 78.952 | 238 | 0.98 | 0.25 |

### Limits

As a test, six supercells were drawn from the harmonic phonons' own distribution of displacements, with zero-point motion. This is the rms force that the harmonic constants miss in them, as a share of the whole, at the first of 100, 300 and 600 K where it passes 40%. The test's supercell is smaller than the phonons', and has harmonic constants of its own. A large share need not shift an element's mean frequency much.

| T (K) | All atoms of S1 | S | Cl | Pd |
| --- | --- | --- | --- | --- |
| 600 | 36% | 37% | 41% | 26% |

The motion is harmonic, so the peaks are symmetric. These values have no error bar of their own. For Cl in S1 41% of the rms force isn't harmonic at 600 K, so that element's motion is rough from there. No separate long-range electric term is added to the phonons, so the splitting of longitudinal from transverse optical modes is missing at Γ and rough near it.

## Optical properties of Pd2SCl6 in polymorph S1

It is one ordered structure, in space group P-1.

#### Set-up

The cell has 18 atoms, and these vectors in Å, which fix the axes x, y and z and all fractional coordinates: a₁ = (7.4802, -0.0182, 0.0298); a₂ = (-0.6371, 7.8076, 0.0446); a₃ = (-1.0874, -1.3765, 7.8712). The ground state is that of r²SCAN+rVV10 in VASP, at 600 eV on a 3×3×3 mesh, with 168 valence electrons.

(This output is printed above, under “Charges and bonding of Pd2SCl6 in polymorph S1”.)

Its density was then held while many empty bands were found on other meshes. ε₂ is the sum of the squared dipoles of all the vertical transitions at each energy, integrated by tetrahedra, and ε₁ follows from it by the Kramers–Kronig relation. This treats electrons and holes as independent, so it has no excitons, no local fields and no transitions that need a phonon. These are the optical run's main settings.

```
ENCUT = 600
NBANDS = 224
ISMEAR = -5
SIGMA = 0.03
METAGGA = R2SCAN
LUSE_VDW = True
BPARAM = 11.95
CPARAM = 0.0093
ICHARG = 11
LOPTICS = True
OMEGAMAX = 120
NEDOS = 12001
CSHIFT = 1e-06
```

#### Convergence

On the 3×3×3 mesh VASP's real part begins with the static tensor:

```
  frequency dependent      REAL DIELECTRIC FUNCTION (independent particle, no local field effects) density-density
     E(ev)        X           Y           Z          XY          YZ          ZX
    0.000000    5.752191    5.049034    5.074225   -0.267393    0.160208   -0.171815
```

On the 4×4×4 mesh VASP's real part begins with the static tensor:

```
  frequency dependent      REAL DIELECTRIC FUNCTION (independent particle, no local field effects) density-density
     E(ev)        X           Y           Z          XY          YZ          ZX
    0.000000    5.755885    5.040706    5.093876   -0.268561    0.158195   -0.173609
```

| Mesh | Distinct points | Bands | Complete to (eV) | Least direct gap (eV) | ε₁(0) along x | Along y | Along z | Mean |
| --- | --- | --- | --- | --- | --- | --- | --- | --- |
| 3×3×3 | 14 | 224 | 24.69 | 1.532 | 5.752 | 5.049 | 5.074 | 5.292 |
| 4×4×4 | 36 | 224 | 24.49 | 1.532 | 5.756 | 5.041 | 5.094 | 5.297 |

A run is complete up to its top band's lowest level, measured from the valence top. VASP rounds the number of bands up to suit its processors, so two meshes can have unlike numbers. The finer mesh is the one used from here on. As a check, the static limit was also summed directly from the dipoles at the mesh's points, as ε = 1 + (8π e²/V) Σ w r²/ΔE, where r² is the squared dipole as a mean over x, y and z, with e² = 14.400 eV Å, V = 460.35 Å³ and w each point's weight with its spins. That gives 5.305, against 5.297 from VASP. Up to 22 eV, where both runs are complete, this sum is 5.253 on the coarser mesh and 5.258 on the finer. The table shows how this sum and the oscillator strengths build up with the transitions' energy.

| Up to (eV) | ε₁(0) so far | Electrons' worth of strength |
| --- | --- | --- |
| 2 | 1.125 | 0.14 |
| 3 | 1.917 | 1.87 |
| 4 | 2.606 | 4.57 |
| 5 | 3.154 | 8.27 |
| 6 | 3.487 | 11.54 |
| 7 | 3.681 | 14.34 |
| 8 | 3.852 | 17.54 |
| 9 | 4.007 | 21.28 |
| 10 | 4.220 | 27.74 |
| 12 | 4.565 | 41.77 |
| 14 | 4.845 | 57.46 |
| 16 | 5.043 | 72.24 |
| 18 | 5.159 | 83.30 |
| 20 | 5.222 | 90.87 |
| 22 | 5.258 | 96.16 |
| 24 | 5.281 | 100.18 |
| 26 | 5.294 | 102.87 |
| 28 | 5.299 | 104.00 |
| 30 | 5.300 | 104.39 |
| all | 5.305 | 109.44 |

A complete set of bands would give about the cell's 168 electrons, so 59 are missing, all in transitions above 24.49 eV. One electron's strength at the energy ΔE adds (4π e² ħ²/mV)/ΔE² = 3.00 eV²/ΔE² to the static permittivity. So the permittivity here is too low, by at most 59 × 3.00/24.49² = 0.29, and by less as far as those transitions lie higher.

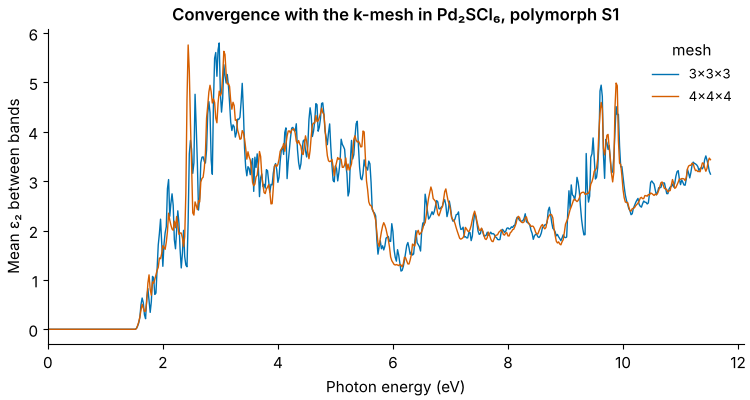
The mean ε₂ of transitions between bands on each k-mesh, as calculated, with no shift and no further smoothing.

#### The gap

The band edges were sought on the finer mesh and in a further run at the held density, at Γ and at the band edges' own points. These are VASP's levels in eV round the gap, where the edges and the least direct gap lie.

```
 k-point     2 :       0.0000    0.0000    0.0000
  band No.  band energies     occupation
     83       1.1470      2.00000
     84       1.4177      2.00000
     85       2.9958      0.00000
     86       3.0963      0.00000
 k-point    33 :      -0.2500    0.2500    0.5000
  band No.  band energies     occupation
     83       1.2067      2.00000
     84       1.2951      2.00000
     85       2.9260      0.00000
     86       3.2769      0.00000
 k-point     1 :       0.5000    0.0000    0.0000
  band No.  band energies     occupation
     83       1.2140      2.00000
     84       1.4103      2.00000
     85       2.9420      0.00000
     86       3.0766      0.00000
```

So r²SCAN+rVV10 has the valence top at Γ and the conduction bottom at (-0.25, 0.25, 0.5), and its gap is 2.9260 − 1.4177 = 1.508 eV. The least direct gap is 1.532 eV, at (0.5, 0, 0).

A semilocal functional tends to make gaps too narrow, so the levels were calculated again in the hybrid HSE06. A gap needs fewer k-points than a spectrum does. It was run at 500 eV on a 2×2×2 mesh, with the band edges' own points added at no weight where the mesh lacks them. r²SCAN was run first with the same settings and no rVV10, to give the starting orbitals and a gap to compare with.

```
 k-point     1 :       0.0000    0.0000    0.0000
  band No.  band energies     occupation
     83       1.1573      2.00000
     84       1.4292      2.00000
     85       3.0123      0.00000
     86       3.1130      0.00000
 k-point     9 :       0.0000    0.3333    0.3333
  band No.  band energies     occupation
     83       1.2371      2.00000
     84       1.3180      2.00000
     85       2.9546      0.00000
     86       3.3295      0.00000
 k-point     2 :       0.5000    0.0000    0.0000
  band No.  band energies     occupation
     83       1.2254      2.00000
     84       1.4202      2.00000
     85       2.9598      0.00000
     86       3.0921      0.00000
```

Its gap is 2.9546 − 1.4292 = 1.525 eV, and its least direct gap among these few points 1.540 eV. The hybrid then took these settings and cycles.

```
ENCUT = 500
NBANDS = 96
GGA = PE
LHFCALC = True
HFSCREEN = 0.20787
PRECFOCK = Fast
```

```
       N       E                     dE             d eps       ncg     rms          rms(c)
DAV:   1    -0.630249162909E+02   -0.63025E+02   -0.23818E+00  2544   0.123E+01    0.358E+00
DAV:   2    -0.630959597535E+02   -0.71043E-01   -0.35652E-01  2544   0.285E+00    0.260E+00
DAV:   3    -0.630962663450E+02   -0.30659E-03   -0.24007E-02  3072   0.949E-01    0.234E+00
DAV:   4    -0.630938375425E+02    0.24288E-02   -0.25903E-03  2192   0.322E-01    0.180E+00
DAV:   5    -0.630924501482E+02    0.13874E-02   -0.86162E-04  1584   0.267E-01    0.136E+00
DAV:   6    -0.630917773613E+02    0.67279E-03   -0.61486E-04  1360   0.198E-01    0.102E+00
DAV:   7    -0.630915054781E+02    0.27188E-03   -0.67091E-04  1504   0.165E-01    0.763E-01
DAV:   8    -0.630913804509E+02    0.12503E-03   -0.22478E-04  1296   0.135E-01
   1 F= -.63091380E+02 E0= -.63091380E+02  d E =-.110638E-57
```

These are its levels at every point that was run.

```
 k-point     1 :       0.0000    0.0000    0.0000
  band No.  band energies     occupation
     83       0.3002      2.00000
     84       0.6543      2.00000
     85       3.4852      0.00000
     86       3.5574      0.00000
 k-point     2 :       0.5000    0.0000    0.0000
  band No.  band energies     occupation
     83       0.4812      2.00000
     84       0.6719      2.00000
     85       3.4622      0.00000
     86       3.5966      0.00000
 k-point     3 :       0.0000    0.5000    0.0000
  band No.  band energies     occupation
     83       0.4184      2.00000
     84       0.4570      2.00000
     85       3.4268      0.00000
     86       3.8189      0.00000
 k-point     4 :       0.5000    0.5000    0.0000
  band No.  band energies     occupation
     83       0.5194      2.00000
     84       0.5223      2.00000
     85       3.4789      0.00000
     86       3.6050      0.00000
 k-point     5 :       0.0000    0.0000    0.5000
  band No.  band energies     occupation
     83       0.4565      2.00000
     84       0.4702      2.00000
     85       3.4722      0.00000
     86       3.6517      0.00000
 k-point     6 :       0.5000    0.0000    0.5000
  band No.  band energies     occupation
     83       0.5567      2.00000
     84       0.5662      2.00000
     85       3.5408      0.00000
     86       3.5719      0.00000
 k-point     7 :       0.0000    0.5000    0.5000
  band No.  band energies     occupation
     83       0.3714      2.00000
     84       0.5766      2.00000
     85       3.4178      0.00000
     86       3.8622      0.00000
 k-point     8 :       0.5000    0.5000    0.5000
  band No.  band energies     occupation
     83       0.5056      2.00000
     84       0.5576      2.00000
     85       3.5851      0.00000
     86       3.6097      0.00000
 k-point     9 :       0.0000    0.3333    0.3333
  band No.  band energies     occupation
     83       0.4174      2.00000
     84       0.5491      2.00000
     85       3.4134      0.00000
     86       3.7971      0.00000
```

The valence top lies at (0.5, 0, 0) and the conduction bottom at (0, 0.333, 0.333), so the gap is 3.4134 − 0.6719 = 2.742 eV. Among these points the least direct gap is 2.790 eV, at (0.5, 0, 0). At the same settings the hybrid thus changes the gap by +1.216 eV. Those settings, with no rVV10, a lower cutoff and fewer points, take the gap from r²SCAN+rVV10's 1.508 to 1.525 eV, which no error bar here covers. Against the gap of the spectrum's own bands, HSE06's lies 2.7415 − 1.5083 = 1.2332 eV higher. Moving all their empty levels up by that puts their least direct gap at 1.532 + 1.233 = 2.76 eV.

For an error bar both were run again on a 2×2×1 mesh. First r²SCAN, then HSE06:

```
 k-point     1 :       0.0000    0.0000    0.0000
  band No.  band energies     occupation
     83       1.1552      2.00000
     84       1.4188      2.00000
     85       3.0163      0.00000
     86       3.1161      0.00000
 k-point     5 :       0.0000    0.3333    0.3333
  band No.  band energies     occupation
     83       1.2287      2.00000
     84       1.3072      2.00000
     85       2.9572      0.00000
     86       3.3311      0.00000
```

```
 k-point     2 :       0.5000    0.0000    0.0000
  band No.  band energies     occupation
     83       0.4390      2.00000
     84       0.6511      2.00000
     85       3.4914      0.00000
     86       3.6017      0.00000
 k-point     5 :       0.0000    0.3333    0.3333
  band No.  band energies     occupation
     83       0.4054      2.00000
     84       0.5426      2.00000
     85       3.4123      0.00000
     86       3.7933      0.00000
```

Here the gaps are 2.9572 − 1.4188 = 1.538 eV and 3.4123 − 0.6511 = 2.761 eV, so the hybrid's change is +1.223 eV. HSE06's gaps on the two meshes differ by |2.7415 − 2.7612| = 0.0197 eV.

Heavy atoms' orbitals make up part of the band edges, so r²SCAN was also run with spinors and spin–orbit coupling, self-consistently on a 2×2×2 mesh with the band edges' own points added. Without the coupling it gave edges that are already printed above. These are the edges with it, where each level holds one electron.

```
 k-point     1 :       0.0000    0.0000    0.0000
  band No.  band energies     occupation
    165       1.2145      1.00000
    166       1.2145      1.00000
    167       1.4533      1.00000
    168       1.4533      1.00000
    169       3.0087      0.00000
    170       3.0088      0.00000
    171       3.1244      0.00000
    172       3.1244      0.00000
 k-point     9 :       0.0000    0.3333    0.3333
  band No.  band energies     occupation
    165       1.2605      1.00000
    166       1.2606      1.00000
    167       1.3581      1.00000
    168       1.3582      1.00000
    169       2.9574      0.00000
    170       2.9574      0.00000
    171       3.3316      0.00000
    172       3.3317      0.00000
```

The gap goes from 2.9546 − 1.4292 = 1.525 eV to 2.9574 − 1.4533 = 1.504 eV, a change of -0.021 eV. Added to HSE06's gap, that gives 2.72 eV. The spectrum below leaves the coupling out.

#### Which transitions are allowed

A transition's oscillator strength along an axis is f = ΔE |r|² / (ħ²/2m), with r the dipole between its two states, read from VASP's file WAVEDER. It is added up over degenerate levels, for one spin. ħ²/2m is 3.810 eV Å². Here and below, physical constants are CODATA's. V1 is the highest filled band and C1 the lowest empty one. Here a transition counts as allowed if f reaches 0.05 along some axis, as forbidden if it stays under 0.001, and as weak in between. These are the lowest at the points of the further run, among those from at most the 11 highest filled bands to at most the 7 lowest empty ones, with r²SCAN+rVV10's own energies.

At (0.5, 0, 0):

| ΔE (eV) | From | To | r² along x, y, z (Å²) | f along x | f along y | f along z | Kind |
| --- | --- | --- | --- | --- | --- | --- | --- |
| 1.532 | V1 (Pd d 72% and Cl p 21%) | C1 (Pd d 69% and Cl p 28%) | 0.0000, 0.0000, 0.0000 | 0.0000 | 0.0000 | 0.0000 | forbidden |
| 1.666 | V1 (Pd d 72% and Cl p 21%) | C2 (Pd d 68% and Cl p 29%) | 0.0001, 0.0890, 0.1194 | 0.0000 | 0.0389 | 0.0522 | allowed |
| 1.728 | V2 (Pd d 70% and Cl p 24%) | C1 (Pd d 69% and Cl p 28%) | 0.0182, 0.0091, 0.0000 | 0.0083 | 0.0041 | 0.0000 | weak |
| 1.791 | V3 (Pd d 72% and Cl p 27%) | C1 (Pd d 69% and Cl p 28%) | 0.0062, 0.0108, 0.1009 | 0.0029 | 0.0051 | 0.0474 | weak |
| 1.846 | V1 (Pd d 72% and Cl p 21%) | C3 (Pd d 64% and Cl p 26%) | 0.2221, 0.3042, 0.0082 | 0.1076 | 0.1474 | 0.0040 | allowed |
| 1.863 | V2 (Pd d 70% and Cl p 24%) | C2 (Pd d 68% and Cl p 29%) | 0.0000, 0.0000, 0.0000 | 0.0000 | 0.0000 | 0.0000 | forbidden |
| 1.876 | V1 (Pd d 72% and Cl p 21%) | C4 (Pd d 63% and Cl p 27%) | 0.0000, 0.0000, 0.0000 | 0.0000 | 0.0000 | 0.0000 | forbidden |
| 1.926 | V3 (Pd d 72% and Cl p 27%) | C2 (Pd d 68% and Cl p 29%) | 0.0000, 0.0000, 0.0000 | 0.0000 | 0.0000 | 0.0000 | forbidden |
| 1.993 | V4 (Pd d 77% and Cl p 21%) | C1 (Pd d 69% and Cl p 28%) | 0.0000, 0.0000, 0.0000 | 0.0000 | 0.0000 | 0.0000 | forbidden |
| 2.042 | V2 (Pd d 70% and Cl p 24%) | C3 (Pd d 64% and Cl p 26%) | 0.0000, 0.0000, 0.0000 | 0.0000 | 0.0000 | 0.0000 | forbidden |
| 2.062 | V5 (Pd d 84% and Cl p 13%) | C1 (Pd d 69% and Cl p 28%) | 0.0127, 0.0000, 0.0947 | 0.0069 | 0.0000 | 0.0513 | allowed |
| 2.072 | V2 (Pd d 70% and Cl p 24%) | C4 (Pd d 63% and Cl p 27%) | 0.0011, 0.1170, 0.0603 | 0.0006 | 0.0636 | 0.0328 | allowed |

At Γ:

| ΔE (eV) | From | To | r² along x, y, z (Å²) | f along x | f along y | f along z | Kind |
| --- | --- | --- | --- | --- | --- | --- | --- |
| 1.578 | V1 (Pd d 74% and Cl p 21%) | C1 (Pd d 71% and Cl p 27%) | 0.0000, 0.0000, 0.0000 | 0.0000 | 0.0000 | 0.0000 | forbidden |
| 1.679 | V1 (Pd d 74% and Cl p 21%) | C2 (Pd d 67% and Cl p 25%) | 0.0000, 0.0000, 0.0000 | 0.0000 | 0.0000 | 0.0000 | forbidden |
| 1.736 | V1 (Pd d 74% and Cl p 21%) | C3 (Pd d 60%, Cl p 26% and S p 10%) | 0.0094, 0.2248, 0.0331 | 0.0043 | 0.1024 | 0.0151 | allowed |
| 1.849 | V2 (Pd d 76% and Cl p 23%) | C1 (Pd d 71% and Cl p 27%) | 0.0000, 0.0000, 0.0000 | 0.0000 | 0.0000 | 0.0000 | forbidden |
| 1.898 | V3 (Pd d 75% and Cl p 24%) | C1 (Pd d 71% and Cl p 27%) | 0.0000, 0.0000, 0.0000 | 0.0000 | 0.0000 | 0.0000 | forbidden |
| 1.932 | V4 (Pd d 77% and Cl p 19%) | C1 (Pd d 71% and Cl p 27%) | 0.0308, 0.0271, 0.0013 | 0.0156 | 0.0137 | 0.0006 | weak |
| 1.949 | V2 (Pd d 76% and Cl p 23%) | C2 (Pd d 67% and Cl p 25%) | 0.0000, 0.0000, 0.0000 | 0.0000 | 0.0000 | 0.0000 | forbidden |
| 1.998 | V3 (Pd d 75% and Cl p 24%) | C2 (Pd d 67% and Cl p 25%) | 0.0000, 0.0000, 0.0000 | 0.0000 | 0.0000 | 0.0000 | forbidden |
| 1.999 | V5 (Pd d 87% and Cl p 10%) | C1 (Pd d 71% and Cl p 27%) | 0.0000, 0.0000, 0.0000 | 0.0000 | 0.0000 | 0.0000 | forbidden |
| 2.007 | V2 (Pd d 76% and Cl p 23%) | C3 (Pd d 60%, Cl p 26% and S p 10%) | 0.0096, 0.0022, 0.0031 | 0.0050 | 0.0012 | 0.0016 | weak |
| 2.032 | V4 (Pd d 77% and Cl p 19%) | C2 (Pd d 67% and Cl p 25%) | 0.0707, 0.0233, 0.0008 | 0.0377 | 0.0124 | 0.0004 | weak |
| 2.056 | V3 (Pd d 75% and Cl p 24%) | C3 (Pd d 60%, Cl p 26% and S p 10%) | 0.0745, 0.1466, 0.0032 | 0.0402 | 0.0791 | 0.0017 | allowed |

At (0, 0.333, 0.333):

| ΔE (eV) | From | To | r² along x, y, z (Å²) | f along x | f along y | f along z | Kind |
| --- | --- | --- | --- | --- | --- | --- | --- |
| 1.629 | V1 (Pd d 71% and Cl p 24%) | C1 (Pd d 70% and Cl p 25%) | 0.0154, 0.0107, 0.0256 | 0.0066 | 0.0046 | 0.0109 | weak |
| 1.710 | V2 (Pd d 77% and Cl p 22%) | C1 (Pd d 70% and Cl p 25%) | 0.0001, 0.0116, 0.0360 | 0.0001 | 0.0052 | 0.0162 | weak |
| 1.813 | V3 (Pd d 78% and Cl p 19%) | C1 (Pd d 70% and Cl p 25%) | 0.0015, 0.0071, 0.0165 | 0.0007 | 0.0034 | 0.0079 | weak |
| 1.859 | V4 (Pd d 78% and Cl p 19%) | C1 (Pd d 70% and Cl p 25%) | 0.0084, 0.0341, 0.0711 | 0.0041 | 0.0167 | 0.0347 | weak |
| 1.944 | V5 (Pd d 80% and Cl p 18%) | C1 (Pd d 70% and Cl p 25%) | 0.0429, 0.0266, 0.0038 | 0.0219 | 0.0136 | 0.0019 | weak |
| 2.009 | V1 (Pd d 71% and Cl p 24%) | C2 (Pd d 63% and Cl p 27%) | 0.0132, 0.1233, 0.0001 | 0.0069 | 0.0650 | 0.0000 | allowed |
| 2.062 | V6 (Pd d 73% and Cl p 25%) | C1 (Pd d 70% and Cl p 25%) | 0.0006, 0.0100, 0.0031 | 0.0003 | 0.0054 | 0.0016 | weak |
| 2.090 | V1 (Pd d 71% and Cl p 24%) | C3 (Pd d 63% and Cl p 30%) | 0.0212, 0.0016, 0.0243 | 0.0116 | 0.0009 | 0.0133 | weak |
| 2.090 | V2 (Pd d 77% and Cl p 22%) | C2 (Pd d 63% and Cl p 27%) | 0.0019, 0.0384, 0.0003 | 0.0010 | 0.0211 | 0.0002 | weak |
| 2.102 | V7 (Pd d 77% and Cl p 21%) | C1 (Pd d 70% and Cl p 25%) | 0.0291, 0.0059, 0.0099 | 0.0161 | 0.0033 | 0.0055 | weak |
| 2.148 | V8 (Pd d 73% and Cl p 24%) | C1 (Pd d 70% and Cl p 25%) | 0.0191, 0.0339, 0.0093 | 0.0107 | 0.0191 | 0.0053 | weak |
| 2.171 | V2 (Pd d 77% and Cl p 22%) | C3 (Pd d 63% and Cl p 30%) | 0.0047, 0.0037, 0.0079 | 0.0027 | 0.0021 | 0.0045 | weak |

The lowest transition, at (0.5, 0, 0), goes from Pd d 72% and Cl p 21% to Pd d 69% and Cl p 28%. It is forbidden. The lowest allowed one at the points listed lies 0.134 eV higher, at (0.5, 0, 0).

#### The spectrum

These are rows of VASP's imaginary part, every 0.1 eV and then every 0.5, on the 4×4×4 mesh, from just under the gap, before any shift.

```
  frequency dependent IMAGINARY DIELECTRIC FUNCTION (independent particle, no local field effects) density-density
     E(ev)      X         Y         Z        XY        YZ        ZX
    1.300000    0.000000    0.000000    0.000000    0.000000    0.000000    0.000000
    1.400000    0.000000    0.000000    0.000000    0.000000    0.000000    0.000000
    1.500000    0.000000    0.000000    0.000000    0.000000    0.000000    0.000000
    1.600000    0.208515    0.261521    0.259881   -0.025799    0.182266    0.055819
    1.700000    0.252510    0.381877    0.419336    0.003601    0.267812    0.161551
    1.800000    0.357051    1.078342    0.500352    0.170092    0.405337    0.189536
    1.900000    1.016550    1.984003    0.668111   -0.236127    0.514181    0.159160
    2.000000    1.879302    2.309207    0.925007   -0.184381    0.474177    0.092296
    2.100000    3.374779    2.599209    1.199648   -0.300315    0.214471    0.257345
    2.200000    3.201128    2.374555    1.218107    0.638658    0.443797    0.247001
    2.300000    2.757597    2.280566    0.821192   -0.408276    0.112446   -0.323425
    2.400000    4.639161    2.113987    1.169196   -1.174153    0.024648    0.162841
    2.500000    4.493389    2.674480    2.921575   -1.323489    0.614562   -0.301910
    2.600000    3.588567    1.968059    1.402098   -0.026698    0.750484    0.684488
    2.700000    3.896588    3.233600    2.046445   -0.385576    1.147961    0.212134
    2.800000    4.264997    5.820154    4.396981   -1.121954    1.808277   -0.715179
    2.900000    3.602635    5.009649    5.448526   -0.763367    1.524484   -0.754671
    3.000000    4.073800    4.449236    5.662877   -0.279544    1.044300   -0.681444
    3.100000    5.400183    4.410436    5.712117   -0.110462    1.034627   -0.571968
    3.200000    5.018763    4.085471    4.149463   -0.058853    0.441850    0.047232
    3.300000    4.452772    3.474268    4.113110   -0.319808    0.084364    0.490626
    3.400000    5.107235    3.080232    3.772959   -0.838997   -0.661802    0.972738
    3.500000    4.154111    2.977577    3.211972   -0.394276   -0.382634    0.406200
    3.600000    2.924880    2.839498    3.023126    0.003548   -0.372435    0.117127
    3.700000    3.702337    3.381983    3.467604   -0.722292   -0.470339    0.167705
    3.800000    2.663951    2.726409    3.151279   -0.088032   -0.084358   -0.211330
    3.900000    2.515350    2.629530    2.458804   -0.032469   -0.347851    0.034532
    4.000000    3.335967    3.795249    2.862566   -0.285267   -0.327978    0.074364
    4.100000    3.982978    4.362886    3.181001   -0.494556    0.196984    0.094896
    4.200000    4.613932    4.639157    2.813473   -0.757968    0.166064   -0.225572
    4.300000    4.053969    4.419375    3.523495   -0.467300    0.729983   -0.475827
    4.400000    4.055963    3.549951    3.661363    0.041915    0.306192   -0.999311
    4.500000    4.593352    3.272642    3.573089    0.514767   -0.307609   -1.065228
    4.600000    5.836629    3.095724    3.593532    0.474487   -0.426586   -1.303939
    4.700000    6.509033    2.419046    3.610961    0.382231   -0.532666   -1.619593
    4.800000    6.982346    2.462157    3.676850   -0.253537   -0.276821   -1.697780
    4.900000    4.849393    1.918545    3.513476   -0.858567   -0.223995   -1.264913
    5.000000    3.334631    1.983156    4.622329   -0.407948   -0.662127   -0.840351
    5.100000    3.810364    2.142137    4.417802   -0.119184   -0.431378   -1.132719
    5.200000    4.116670    1.953104    3.571483   -0.340063   -0.674291   -0.923713
    5.300000    4.337221    2.064467    4.314554   -0.298202   -0.717731   -1.169063
    5.400000    4.477323    2.622656    4.310991   -0.060082   -1.140060   -0.494576
    5.500000    3.931974    2.344295    5.687270   -0.255084   -1.661191   -0.933539
    5.600000    2.961934    1.891180    2.690677   -0.133271   -0.547537   -0.292168
    5.700000    3.105753    1.709511    1.906340   -0.551402   -0.297980   -0.337434
    5.800000    2.801369    1.641125    1.470990   -0.370334   -0.138932   -0.610964
    5.900000    2.703033    1.228054    1.790958   -0.432108   -0.092470   -0.898005
    6.000000    1.551478    1.052391    1.449648   -0.354485   -0.214524   -0.337758
    6.100000    1.191331    1.093059    1.576615   -0.370241   -0.289756   -0.302404
    6.200000    1.284798    1.226446    1.917576   -0.455419   -0.115540   -0.298328
    6.300000    1.248361    0.914495    2.053700   -0.184395   -0.092091   -0.334400
    6.400000    1.473941    1.336894    2.758415    0.218722   -0.094619   -0.308864
    6.500000    1.238554    1.705782    2.989718    0.203560    0.165257   -0.041272
    6.600000    1.989419    2.238407    3.262380    0.442358    0.129508   -0.234075
    6.700000    2.200862    2.411921    3.297514    0.240525    0.600219    0.211780
    6.800000    2.720491    2.159727    1.968311   -0.455162    0.106658    0.281343
    6.900000    3.171446    2.612144    2.610012   -0.738547    0.113890    0.294613
    7.000000    2.666163    2.492640    2.098253   -0.859388    0.117190    0.132450
    7.100000    2.204023    2.085221    1.862092   -0.570305   -0.047041    0.235990
    7.200000    1.972874    1.817164    1.756407   -0.153297    0.091618    0.012101
    7.300000    2.326915    1.703208    1.937443   -0.008177   -0.014399   -0.050743
    7.400000    2.794226    1.702832    2.460038    0.335831    0.036713   -0.309260
    7.500000    2.401267    1.799438    1.793785    0.276166   -0.003513   -0.157903
    7.600000    2.022598    1.738714    1.726153    0.165962    0.069770   -0.336916
    7.700000    1.876814    1.987851    1.652888    0.081163    0.093730   -0.262622
    7.800000    1.830420    2.023389    1.870827   -0.065557    0.042950   -0.203935
    7.900000    1.906954    2.159941    1.861189   -0.077526    0.111163   -0.200366
    8.000000    1.598172    2.217549    1.826162   -0.116484    0.015505   -0.062001
    8.100000    1.726488    2.466290    1.872808   -0.226375   -0.094277    0.017611
    8.200000    2.114993    2.826821    1.880610   -0.453931   -0.009500    0.068356
    8.300000    2.070821    2.761759    1.932919   -0.235932   -0.105896    0.076472
    8.400000    2.212308    2.286064    1.731874   -0.254050   -0.108887    0.066220
    8.500000    2.311946    1.947007    1.533536   -0.204334   -0.020956   -0.078391
    8.600000    2.658487    2.178253    1.542887   -0.395672    0.083590   -0.262989
    8.700000    2.996111    2.248913    1.570561   -0.278357    0.008960   -0.356740
    8.800000    2.394340    2.224427    1.497901    0.069951   -0.062437   -0.256061
    8.900000    1.627571    2.096167    1.426102    0.089956   -0.125553   -0.116770
    9.000000    1.685478    2.081540    2.691301    0.003124   -0.160233    0.106914
    9.100000    1.790578    1.959459    3.710827    0.005899   -0.258496    0.272330
    9.200000    1.682093    1.766414    4.296408   -0.016102   -0.284520    0.299942
    9.300000    2.179938    1.867872    4.278951    0.031277    0.005457   -0.338348
    9.400000    2.701147    1.825254    3.715950    0.064283   -0.265917   -1.001259
    9.500000    3.957389    1.918922    3.790869    0.276772   -0.304463   -1.439598
    9.600000    4.625243    2.375552    6.134716    0.310829   -0.835803   -1.811003
    9.700000    6.092483    1.961068    3.032738   -0.016699   -0.034094   -1.018079
    9.800000    5.264653    1.982188    2.232964   -0.157875    0.031235    0.020384
    9.900000    9.928444    2.253094    3.061789   -0.911374   -0.187341    1.683635
   10.000000    3.603328    2.155153    2.690908   -0.195209   -0.139660    0.422984
   10.100000    2.756788    2.217650    2.418194    0.006470    0.181932   -0.171799
   10.200000    2.570946    2.318999    2.488641   -0.026383    0.119974   -0.258820
   10.300000    2.938412    2.546017    2.502024   -0.050942    0.080692   -0.156977
   10.400000    3.018793    2.621230    2.498455    0.099573   -0.036414   -0.274543
   10.500000    2.863090    2.784990    2.618113    0.032026    0.052602   -0.299215
   10.600000    2.873685    2.940221    2.452459    0.036671   -0.017485   -0.275578
   10.700000    3.165773    2.791031    2.741586    0.029237   -0.037828   -0.213729
   10.800000    3.170398    2.624599    2.629419   -0.067884    0.031974   -0.198813
   10.900000    3.136264    2.582882    2.797166   -0.041195   -0.017342   -0.180866
   11.000000    3.170131    2.916441    2.989838   -0.164011    0.108032   -0.175741
   11.100000    3.373562    2.942961    2.866171   -0.177647    0.053824   -0.144916
   11.200000    3.774557    3.202657    3.146181    0.004147    0.099536   -0.089878
   11.300000    3.772521    2.852266    2.948203   -0.064790    0.238852   -0.261717
   11.400000    3.715226    3.144029    3.223114   -0.071384    0.142089   -0.173382
   11.500000    3.761077    3.177774    3.492917   -0.125839    0.012013   -0.054732
   12.000000    3.289191    2.797426    3.238262   -0.098409   -0.141320    0.291216
   12.500000    3.136159    2.750249    2.837519    0.002309   -0.093027    0.043766
   13.000000    2.828665    3.013704    2.706501   -0.081655    0.205353    0.290148
   13.500000    2.447081    2.976163    2.557853    0.191631    0.176852    0.134450
   14.000000    2.402770    2.810780    2.765520    0.124514    0.038146    0.140590
   14.500000    2.226898    3.038536    2.464678   -0.034834   -0.019638    0.214684
   15.000000    2.082340    2.613087    2.370272    0.117270    0.042727    0.129464
   15.500000    1.988585    2.297603    2.105918    0.180039   -0.065313    0.042119
   16.000000    1.846928    2.218719    1.921996    0.146875    0.040227    0.078431
   16.500000    1.498111    1.910303    1.588353    0.122519    0.112711   -0.028553
   17.000000    1.249815    1.763978    1.419302    0.086559    0.122076    0.020451
   17.500000    1.147879    1.565704    1.354443    0.042898    0.046511    0.016354
   18.000000    0.999600    1.257446    1.144098    0.012317    0.004819    0.075819
   18.500000    0.896165    1.182594    0.974263    0.025908    0.010002    0.052302
   19.000000    0.841777    1.039817    0.963173    0.041760    0.002375    0.050004
   19.500000    0.781470    0.968001    0.889032    0.051545   -0.025788    0.041955
   20.000000    0.647932    0.800075    0.784442   -0.031872    0.005810    0.062713
   20.500000    0.594399    0.681128    0.695039   -0.023527   -0.023272    0.016710
   21.000000    0.530948    0.581732    0.579093   -0.011083   -0.023183    0.040270
   21.500000    0.517376    0.520423    0.572713   -0.024549   -0.006820    0.009704
   22.000000    0.444271    0.441423    0.529858   -0.008053   -0.025176    0.006635
   22.500000    0.439116    0.447201    0.502927   -0.016806   -0.015228   -0.016709
   23.000000    0.381675    0.413777    0.468724   -0.015033   -0.014504    0.016538
   23.500000    0.321080    0.390115    0.420853   -0.028581   -0.010482    0.001033
```

Every transition under 30 eV was moved up by the 1.233 eV that brings the gap to HSE06's, with its dipole kept, and ε₁ was found again. That takes the mean static permittivity from 5.30 to 4.44, with principal values from 4.15 to 4.89.

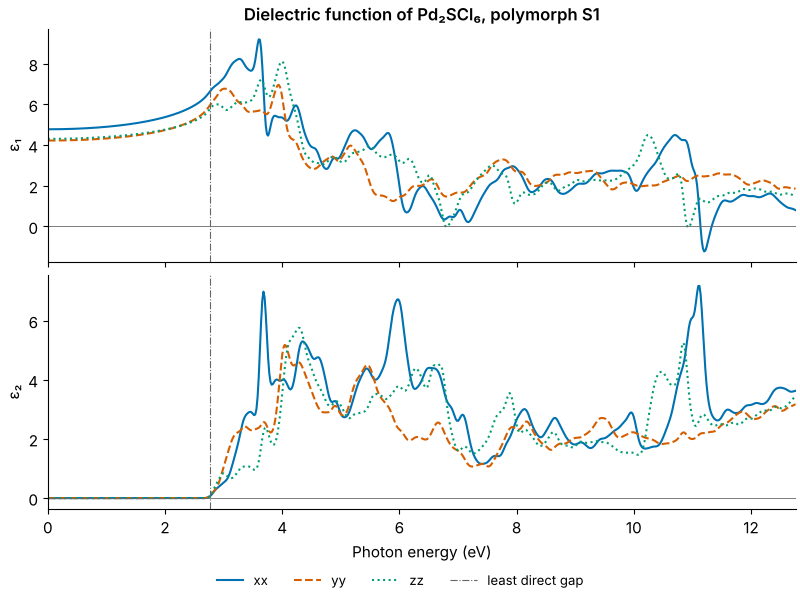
The real (top) and imaginary (bottom) diagonal parts of the dielectric tensor from independent transitions in r²SCAN+rVV10, moved up by 1.23 eV to HSE06's gap, smoothed by 0.05 eV.

The table gives the tensor that results, in the axes above, each value as a mean over 0.02 eV. The complex index is n + ik = √ε, the absorption coefficient is α = 4πk/λ, and the reflectance face on is |(√ε − 1)/(√ε + 1)|². In the table n, k and α are those of the mean of the tensor's diagonal, and R is the mean over its three principal polarisations.

| Energy (eV) | ε₁ xx | ε₁ yy | ε₁ zz | ε₁ xy | ε₁ xz | ε₁ yz | ε₂ xx | ε₂ yy | ε₂ zz | ε₂ xy | ε₂ xz | ε₂ yz | n | k | α (1/µm) | R (%) |
| --- | --- | --- | --- | --- | --- | --- | --- | --- | --- | --- | --- | --- | --- | --- | --- | --- |
| 0.0 | 4.78 | 4.22 | 4.31 | -0.19 | -0.15 | 0.09 | 0.00 | 0.00 | 0.00 | 0.00 | 0.00 | 0.00 | 2.107 | 0.000 | 0.00 | 12.7 |
| 0.5 | 4.81 | 4.25 | 4.33 | -0.20 | -0.15 | 0.09 | 0.00 | 0.00 | 0.00 | 0.00 | 0.00 | 0.00 | 2.113 | 0.000 | 0.00 | 12.8 |
| 1.0 | 4.90 | 4.33 | 4.40 | -0.20 | -0.15 | 0.10 | 0.00 | 0.00 | 0.00 | 0.00 | 0.00 | 0.00 | 2.132 | 0.000 | 0.00 | 13.0 |
| 1.5 | 5.08 | 4.48 | 4.54 | -0.22 | -0.15 | 0.12 | 0.00 | 0.00 | 0.00 | 0.00 | 0.00 | 0.00 | 2.167 | 0.000 | 0.00 | 13.5 |
| 1.8 | 5.24 | 4.61 | 4.66 | -0.23 | -0.15 | 0.14 | 0.00 | 0.00 | 0.00 | 0.00 | 0.00 | 0.00 | 2.199 | 0.000 | 0.00 | 14.0 |
| 1.9 | 5.30 | 4.67 | 4.71 | -0.24 | -0.15 | 0.15 | 0.00 | 0.00 | 0.00 | 0.00 | 0.00 | 0.00 | 2.212 | 0.000 | 0.00 | 14.2 |
| 2.0 | 5.38 | 4.74 | 4.76 | -0.25 | -0.15 | 0.16 | 0.00 | 0.00 | 0.00 | 0.00 | 0.00 | 0.00 | 2.227 | 0.000 | 0.00 | 14.4 |
| 2.1 | 5.46 | 4.81 | 4.82 | -0.25 | -0.15 | 0.17 | 0.00 | 0.00 | 0.00 | 0.00 | 0.00 | 0.00 | 2.243 | 0.000 | 0.00 | 14.7 |
| 2.2 | 5.56 | 4.90 | 4.90 | -0.26 | -0.15 | 0.18 | 0.00 | 0.00 | 0.00 | 0.00 | 0.00 | 0.00 | 2.262 | 0.000 | 0.00 | 14.9 |
| 2.3 | 5.67 | 4.99 | 4.98 | -0.27 | -0.14 | 0.20 | 0.00 | 0.00 | 0.00 | 0.00 | 0.00 | 0.00 | 2.283 | 0.000 | 0.00 | 15.2 |
| 2.4 | 5.79 | 5.11 | 5.07 | -0.28 | -0.14 | 0.22 | 0.00 | 0.00 | 0.00 | 0.00 | 0.00 | 0.00 | 2.308 | 0.000 | 0.00 | 15.6 |
| 2.5 | 5.95 | 5.25 | 5.19 | -0.29 | -0.13 | 0.25 | 0.00 | 0.00 | 0.00 | 0.00 | 0.00 | 0.00 | 2.337 | 0.000 | 0.00 | 16.0 |
| 2.6 | 6.13 | 5.43 | 5.33 | -0.31 | -0.12 | 0.30 | 0.00 | 0.00 | 0.00 | 0.00 | 0.00 | 0.00 | 2.373 | 0.000 | 0.00 | 16.5 |
| 2.7 | 6.38 | 5.68 | 5.53 | -0.32 | -0.09 | 0.37 | 0.00 | 0.00 | 0.00 | 0.00 | 0.00 | 0.00 | 2.421 | 0.000 | 0.00 | 17.2 |
| 2.8 | 6.80 | 6.13 | 5.94 | -0.33 | 0.00 | 0.56 | 0.09 | 0.12 | 0.08 | -0.04 | -0.01 | 0.06 | 2.508 | 0.019 | 0.54 | 18.4 |
| 2.9 | 6.91 | 6.38 | 5.86 | -0.34 | -0.11 | 0.46 | 0.40 | 0.31 | 0.52 | 0.00 | 0.24 | 0.25 | 2.528 | 0.080 | 2.37 | 18.8 |
| 3.0 | 7.17 | 6.70 | 5.58 | -0.50 | -0.21 | 0.27 | 0.70 | 1.23 | 1.08 | 0.45 | 0.34 | 0.71 | 2.554 | 0.196 | 5.97 | 19.5 |
| 3.1 | 7.83 | 6.77 | 5.74 | -0.81 | -0.33 | 0.20 | 0.75 | 1.75 | 0.62 | -0.16 | 0.21 | 0.44 | 2.611 | 0.199 | 6.26 | 20.1 |
| 3.2 | 8.16 | 6.26 | 6.10 | -0.51 | -0.22 | 0.12 | 1.45 | 2.21 | 0.73 | -0.34 | 0.05 | 0.43 | 2.630 | 0.278 | 9.03 | 20.6 |
| 3.3 | 8.56 | 6.14 | 6.14 | -0.52 | -0.27 | 0.02 | 2.27 | 2.18 | 1.07 | -0.15 | 0.31 | 0.27 | 2.658 | 0.346 | 11.57 | 21.1 |
| 3.4 | 7.77 | 5.51 | 6.14 | -0.21 | -0.38 | 0.22 | 2.77 | 2.30 | 1.00 | 0.08 | 0.15 | 0.26 | 2.574 | 0.393 | 13.53 | 20.3 |
| 3.5 | 7.33 | 5.64 | 6.12 | -1.34 | -0.62 | 0.00 | 2.95 | 2.25 | 0.92 | -0.06 | -0.11 | 0.25 | 2.554 | 0.399 | 14.16 | 20.1 |
| 3.6 | 9.90 | 5.53 | 7.05 | -1.45 | 0.07 | 0.28 | 2.04 | 2.31 | 0.88 | -0.67 | -0.14 | 0.04 | 2.755 | 0.316 | 11.54 | 22.0 |
| 3.7 | 3.11 | 5.54 | 6.74 | 0.36 | -0.61 | 0.72 | 8.70 | 3.03 | 2.88 | -2.11 | 0.12 | 0.29 | 2.470 | 0.986 | 36.96 | 25.7 |
| 3.8 | 5.37 | 5.82 | 6.31 | 0.41 | -0.05 | 0.62 | 3.48 | 2.20 | 1.99 | -0.33 | 0.34 | 0.86 | 2.470 | 0.517 | 19.93 | 20.0 |
| 3.9 | 5.41 | 6.99 | 7.44 | -0.27 | -1.08 | 0.68 | 4.45 | 2.67 | 1.90 | -0.58 | 0.46 | 0.85 | 2.635 | 0.571 | 22.56 | 22.8 |
| 4.0 | 5.65 | 6.74 | 8.45 | -0.55 | -1.28 | 0.32 | 4.14 | 5.45 | 3.50 | -0.87 | -0.42 | 1.93 | 2.752 | 0.792 | 32.13 | 25.2 |
| 4.1 | 5.05 | 4.37 | 7.03 | 0.24 | -0.53 | -0.62 | 3.66 | 4.69 | 5.49 | -1.03 | -0.91 | 1.46 | 2.515 | 0.917 | 38.10 | 23.8 |
| 4.2 | 6.11 | 4.42 | 6.01 | 0.56 | -0.18 | -0.72 | 4.05 | 4.41 | 5.54 | -0.47 | -0.71 | 1.03 | 2.523 | 0.924 | 39.34 | 24.2 |
| 4.3 | 5.69 | 3.63 | 4.73 | 0.20 | 0.25 | -0.89 | 5.81 | 4.86 | 6.16 | -0.24 | -1.03 | 1.17 | 2.449 | 1.145 | 49.91 | 26.0 |
| 4.4 | 4.42 | 3.10 | 3.21 | 0.05 | 0.55 | -1.37 | 5.25 | 4.17 | 5.03 | -0.08 | 0.02 | 0.70 | 2.188 | 1.101 | 49.09 | 23.9 |
| 4.5 | 3.74 | 2.86 | 3.18 | -0.27 | 0.25 | -1.54 | 4.67 | 3.60 | 4.44 | -0.04 | 0.64 | 0.51 | 2.074 | 1.022 | 46.59 | 21.8 |
| 4.6 | 3.97 | 2.92 | 3.23 | -0.33 | 0.06 | -1.40 | 4.90 | 3.01 | 3.85 | -0.55 | 0.72 | -0.49 | 2.066 | 0.948 | 44.18 | 19.8 |
| 4.7 | 2.97 | 3.28 | 3.03 | 0.26 | -0.77 | -0.58 | 4.21 | 2.73 | 3.54 | -0.46 | 0.67 | -0.55 | 1.970 | 0.887 | 42.28 | 18.3 |
| 4.8 | 2.71 | 3.32 | 3.31 | 0.19 | -0.74 | -0.57 | 3.10 | 2.74 | 3.02 | -0.10 | 0.17 | -0.36 | 1.923 | 0.767 | 37.32 | 16.1 |
| 4.9 | 3.67 | 3.50 | 3.59 | -0.21 | -0.68 | -0.38 | 3.56 | 3.33 | 3.35 | -0.61 | 0.22 | -0.46 | 2.066 | 0.826 | 41.04 | 18.1 |
| 5.0 | 3.48 | 3.29 | 3.16 | 0.39 | -0.87 | -0.18 | 2.61 | 2.59 | 3.09 | -0.22 | -0.05 | -0.17 | 1.952 | 0.708 | 35.86 | 15.5 |
| 5.1 | 3.99 | 3.55 | 3.13 | 0.13 | -0.51 | -0.46 | 2.71 | 2.72 | 2.67 | -0.16 | -0.12 | -0.16 | 2.002 | 0.674 | 34.83 | 15.5 |
| 5.2 | 4.64 | 3.84 | 3.65 | 0.03 | -0.73 | -0.19 | 3.29 | 3.78 | 2.89 | -0.39 | 0.08 | -0.30 | 2.153 | 0.772 | 40.67 | 18.4 |
| 5.3 | 4.60 | 3.47 | 3.70 | -0.18 | -0.90 | 0.17 | 4.07 | 4.19 | 2.72 | -0.05 | 0.19 | -0.09 | 2.155 | 0.849 | 45.60 | 19.4 |
| 5.4 | 4.45 | 3.20 | 3.70 | 0.00 | -1.18 | -0.08 | 4.39 | 4.56 | 2.89 | -0.83 | -0.10 | 0.09 | 2.150 | 0.918 | 50.24 | 20.2 |
| 5.5 | 3.64 | 2.08 | 4.11 | 0.54 | -1.27 | -0.08 | 4.32 | 4.51 | 3.33 | -0.71 | -0.36 | 0.58 | 2.060 | 0.983 | 54.81 | 21.0 |
| 5.6 | 3.99 | 1.52 | 3.61 | 0.77 | -1.28 | -0.84 | 4.00 | 3.78 | 3.62 | -0.18 | -0.82 | 0.42 | 1.988 | 0.955 | 54.22 | 20.3 |
| 5.7 | 4.46 | 1.56 | 3.59 | 0.48 | -1.12 | -0.92 | 4.36 | 3.41 | 3.59 | 0.51 | -0.95 | -0.26 | 2.020 | 0.938 | 54.18 | 19.8 |
| 5.8 | 4.99 | 1.46 | 3.67 | 0.08 | -1.03 | -0.76 | 4.72 | 3.17 | 3.28 | 0.31 | -1.11 | -0.36 | 2.049 | 0.908 | 53.41 | 19.4 |
| 5.9 | 3.77 | 1.15 | 3.53 | -0.30 | -0.87 | -0.51 | 6.66 | 2.69 | 3.51 | 0.68 | -1.45 | -0.52 | 1.994 | 1.075 | 64.30 | 20.5 |
| 6.0 | 2.09 | 1.58 | 3.10 | -0.86 | -0.21 | -0.32 | 7.12 | 2.27 | 3.95 | 0.15 | -1.74 | -0.34 | 1.903 | 1.169 | 71.08 | 21.0 |
| 6.1 | 0.62 | 1.49 | 3.13 | -0.39 | 0.28 | -0.45 | 5.00 | 2.00 | 3.44 | -0.83 | -1.49 | -0.09 | 1.680 | 1.036 | 64.05 | 18.4 |
| 6.2 | 0.64 | 1.90 | 3.39 | 0.29 | 0.45 | -0.71 | 3.79 | 1.94 | 3.97 | -0.62 | -1.07 | -0.30 | 1.698 | 0.952 | 59.80 | 17.7 |
| 6.3 | 1.83 | 1.99 | 2.47 | 0.20 | 0.02 | -0.36 | 3.85 | 2.09 | 4.40 | -0.13 | -0.91 | -0.58 | 1.752 | 0.985 | 62.87 | 17.4 |
| 6.4 | 2.16 | 2.02 | 2.08 | 0.00 | 0.30 | -0.46 | 4.02 | 2.03 | 4.08 | -0.12 | -1.03 | -0.74 | 1.741 | 0.970 | 62.93 | 17.1 |
| 6.5 | 1.46 | 2.32 | 2.88 | -0.19 | 0.42 | -0.50 | 4.32 | 2.00 | 3.59 | 0.00 | -1.00 | -0.51 | 1.760 | 0.938 | 61.81 | 17.2 |
| 6.6 | 1.25 | 2.31 | 1.60 | 0.20 | 0.45 | -0.24 | 4.35 | 2.43 | 4.67 | -0.28 | -0.24 | -1.24 | 1.719 | 1.111 | 74.31 | 20.0 |
| 6.7 | 0.56 | 1.63 | 1.77 | -0.14 | 0.28 | 0.00 | 4.25 | 2.55 | 4.62 | -0.30 | -0.53 | -1.53 | 1.635 | 1.164 | 79.05 | 20.4 |
| 6.8 | 0.29 | 1.42 | -0.23 | -0.04 | 0.54 | 0.89 | 3.19 | 2.06 | 2.98 | -0.12 | -0.40 | -0.67 | 1.280 | 1.071 | 73.84 | 20.5 |
| 6.9 | 0.48 | 1.58 | 0.35 | -0.12 | 0.28 | 0.63 | 3.22 | 1.71 | 2.14 | -0.45 | -0.34 | -0.30 | 1.283 | 0.918 | 64.19 | 16.4 |
| 7.0 | 1.01 | 1.74 | 1.17 | 0.01 | -0.02 | 0.54 | 2.18 | 1.61 | 1.41 | -0.20 | -0.37 | -0.22 | 1.318 | 0.657 | 46.64 | 9.9 |
| 7.1 | 0.44 | 1.64 | 1.62 | -0.04 | 0.44 | 0.40 | 3.04 | 1.38 | 1.82 | -0.38 | -1.06 | -0.10 | 1.351 | 0.770 | 55.42 | 12.5 |
| 7.2 | 0.12 | 1.97 | 1.68 | 0.10 | 0.79 | 0.26 | 1.80 | 1.00 | 1.52 | -0.32 | -0.45 | -0.18 | 1.259 | 0.572 | 41.72 | 11.5 |
| 7.3 | 0.82 | 2.29 | 2.26 | 0.16 | 0.57 | 0.29 | 1.33 | 1.09 | 1.51 | -0.39 | -0.33 | -0.26 | 1.415 | 0.462 | 34.18 | 8.5 |
| 7.4 | 1.47 | 2.48 | 2.61 | 0.24 | 0.48 | 0.49 | 1.08 | 1.17 | 1.61 | -0.37 | -0.20 | -0.21 | 1.537 | 0.418 | 31.37 | 7.7 |
| 7.5 | 1.89 | 2.54 | 2.86 | 0.57 | 0.47 | 0.44 | 1.10 | 1.00 | 1.87 | -0.27 | -0.30 | -0.12 | 1.612 | 0.411 | 31.21 | 8.4 |
| 7.6 | 2.12 | 3.07 | 3.01 | 0.39 | 0.36 | 0.28 | 1.41 | 1.25 | 2.43 | 0.27 | -0.08 | 0.12 | 1.725 | 0.492 | 37.92 | 9.9 |
| 7.7 | 2.29 | 3.25 | 2.65 | 0.16 | 0.63 | 0.39 | 1.33 | 1.59 | 2.86 | 0.17 | -0.19 | 0.16 | 1.742 | 0.553 | 43.17 | 11.1 |
| 7.8 | 2.91 | 3.33 | 2.65 | 0.23 | 0.44 | 0.40 | 1.84 | 1.94 | 2.85 | 0.12 | -0.21 | 0.02 | 1.825 | 0.606 | 47.87 | 12.9 |
| 7.9 | 2.96 | 2.96 | 1.50 | -0.37 | 0.69 | 0.27 | 2.01 | 2.48 | 4.08 | 0.39 | 0.11 | 0.74 | 1.767 | 0.808 | 64.68 | 15.8 |
| 8.0 | 2.81 | 2.56 | 0.99 | -0.75 | 0.38 | -0.25 | 2.74 | 2.29 | 2.23 | -0.15 | 0.27 | 0.33 | 1.634 | 0.742 | 60.13 | 13.6 |
| 8.1 | 2.49 | 2.77 | 1.90 | -0.34 | 0.28 | 0.01 | 3.00 | 2.37 | 2.22 | -0.73 | 0.19 | -0.03 | 1.712 | 0.739 | 60.64 | 13.2 |
| 8.2 | 1.72 | 2.15 | 1.49 | 0.12 | 0.06 | 0.02 | 2.94 | 2.65 | 2.14 | -0.96 | 0.21 | 0.12 | 1.568 | 0.821 | 68.22 | 13.6 |
| 8.3 | 1.75 | 2.00 | 1.53 | 0.45 | 0.09 | -0.08 | 2.30 | 2.18 | 2.06 | -0.64 | 0.21 | -0.02 | 1.510 | 0.722 | 60.75 | 11.9 |
| 8.4 | 1.97 | 2.00 | 1.89 | 0.69 | -0.20 | 0.07 | 1.95 | 1.90 | 1.66 | -0.30 | 0.10 | 0.09 | 1.522 | 0.603 | 51.37 | 10.2 |
| 8.5 | 2.37 | 2.14 | 2.14 | 0.59 | -0.10 | -0.04 | 2.36 | 1.89 | 1.92 | -0.07 | -0.04 | 0.04 | 1.619 | 0.634 | 54.61 | 11.0 |
| 8.6 | 2.36 | 2.47 | 2.22 | 0.59 | -0.21 | -0.02 | 2.61 | 1.52 | 2.30 | 0.19 | -0.15 | 0.07 | 1.663 | 0.644 | 56.15 | 11.4 |
| 8.7 | 1.58 | 2.54 | 1.64 | 0.17 | 0.02 | 0.00 | 2.63 | 1.82 | 2.01 | 0.33 | -0.25 | -0.03 | 1.550 | 0.695 | 61.30 | 11.5 |
| 8.8 | 1.52 | 2.46 | 1.93 | -0.01 | -0.02 | 0.02 | 2.26 | 1.85 | 1.78 | 0.25 | -0.29 | 0.05 | 1.542 | 0.638 | 56.86 | 10.4 |
| 8.9 | 1.75 | 2.69 | 2.01 | -0.10 | 0.14 | 0.03 | 1.96 | 1.99 | 1.89 | 0.17 | -0.22 | 0.06 | 1.589 | 0.613 | 55.26 | 10.4 |
| 9.0 | 2.04 | 2.63 | 2.36 | -0.15 | 0.13 | -0.08 | 1.77 | 2.11 | 1.70 | 0.00 | -0.15 | 0.11 | 1.633 | 0.569 | 51.91 | 10.0 |
| 9.1 | 2.14 | 2.71 | 2.18 | -0.07 | 0.21 | -0.01 | 1.96 | 2.03 | 1.99 | -0.13 | -0.26 | 0.03 | 1.647 | 0.606 | 55.87 | 10.8 |
| 9.2 | 2.11 | 2.72 | 2.26 | -0.10 | 0.27 | -0.15 | 1.78 | 2.18 | 1.89 | -0.09 | -0.13 | 0.10 | 1.649 | 0.592 | 55.18 | 10.5 |
| 9.3 | 2.48 | 2.76 | 2.29 | -0.11 | 0.22 | -0.15 | 1.70 | 2.35 | 1.91 | -0.18 | -0.02 | -0.07 | 1.690 | 0.588 | 55.47 | 10.9 |
| 9.4 | 2.70 | 2.61 | 2.23 | -0.08 | 0.19 | -0.07 | 2.09 | 2.76 | 1.94 | -0.43 | 0.06 | -0.01 | 1.717 | 0.659 | 62.80 | 12.1 |
| 9.5 | 2.65 | 2.22 | 2.29 | 0.18 | 0.07 | -0.11 | 1.98 | 2.65 | 1.86 | -0.30 | 0.10 | -0.08 | 1.676 | 0.646 | 62.22 | 11.7 |
| 9.6 | 2.76 | 1.77 | 2.22 | 0.13 | -0.07 | -0.04 | 2.13 | 2.48 | 1.80 | -0.24 | 0.10 | -0.14 | 1.636 | 0.652 | 63.49 | 11.5 |
| 9.7 | 2.69 | 1.85 | 2.28 | 0.20 | -0.16 | 0.05 | 2.32 | 2.07 | 1.66 | -0.21 | -0.04 | -0.06 | 1.629 | 0.619 | 60.81 | 10.8 |
| 9.8 | 2.81 | 2.18 | 2.55 | 0.07 | -0.17 | 0.02 | 2.55 | 2.09 | 1.57 | -0.26 | -0.21 | 0.04 | 1.698 | 0.609 | 60.45 | 11.2 |
| 9.9 | 2.77 | 2.22 | 2.82 | 0.34 | -0.09 | -0.12 | 2.65 | 2.16 | 1.51 | -0.30 | -0.29 | 0.01 | 1.725 | 0.611 | 61.28 | 11.7 |
| 10.0 | 1.73 | 2.08 | 3.00 | 0.58 | 0.17 | -0.16 | 3.07 | 2.28 | 1.54 | -0.17 | -0.37 | -0.04 | 1.658 | 0.693 | 70.21 | 13.2 |
| 10.1 | 1.94 | 2.01 | 3.49 | 0.26 | 0.19 | -0.14 | 1.72 | 2.15 | 1.40 | 0.16 | -0.14 | -0.11 | 1.661 | 0.528 | 54.09 | 10.4 |
| 10.2 | 2.52 | 2.02 | 4.60 | 0.18 | 0.26 | -0.17 | 1.67 | 2.03 | 1.90 | 0.03 | -0.03 | -0.06 | 1.819 | 0.513 | 52.99 | 11.8 |
| 10.3 | 2.93 | 2.02 | 4.44 | 0.18 | 0.05 | -0.16 | 1.75 | 2.02 | 3.32 | 0.03 | 0.24 | -0.21 | 1.877 | 0.629 | 65.70 | 13.3 |
| 10.4 | 3.21 | 1.98 | 3.60 | 0.17 | -0.36 | 0.01 | 1.71 | 1.90 | 4.27 | 0.01 | 0.35 | -0.34 | 1.854 | 0.708 | 74.67 | 14.1 |
| 10.5 | 3.84 | 2.21 | 2.79 | 0.21 | -0.90 | 0.08 | 2.05 | 1.82 | 4.39 | -0.01 | -0.10 | -0.06 | 1.869 | 0.737 | 78.38 | 15.0 |
| 10.6 | 4.20 | 2.27 | 2.29 | 0.19 | -0.84 | -0.22 | 2.59 | 1.84 | 3.80 | 0.09 | -0.79 | -0.16 | 1.860 | 0.737 | 79.19 | 14.7 |
| 10.7 | 4.71 | 2.38 | 2.30 | 0.20 | -0.41 | -0.04 | 3.39 | 1.96 | 3.71 | 0.20 | -1.25 | -0.31 | 1.934 | 0.780 | 84.64 | 15.7 |
| 10.8 | 4.33 | 2.63 | 3.26 | 0.03 | 0.07 | -0.30 | 4.23 | 2.15 | 4.53 | 0.27 | -1.49 | -0.40 | 2.048 | 0.888 | 97.22 | 18.3 |
| 10.9 | 4.74 | 2.08 | -1.23 | -0.37 | 1.25 | 0.88 | 4.74 | 2.09 | 4.03 | 0.16 | -1.20 | -0.27 | 1.723 | 1.050 | 116.02 | 23.7 |
| 11.0 | 2.15 | 2.37 | 0.30 | -0.27 | 1.96 | 0.34 | 6.14 | 1.98 | 2.69 | -0.12 | -0.69 | 0.01 | 1.666 | 1.082 | 120.59 | 20.6 |
| 11.1 | 3.12 | 2.58 | 1.67 | -0.33 | 1.52 | 0.12 | 9.28 | 2.15 | 2.55 | -0.73 | 1.42 | -0.11 | 1.965 | 1.185 | 133.30 | 20.6 |
| 11.2 | -1.53 | 2.43 | 1.20 | 0.39 | -0.18 | 0.22 | 4.70 | 2.16 | 2.93 | -0.32 | 0.89 | -0.16 | 1.420 | 1.149 | 130.39 | 22.1 |
| 11.3 | -0.15 | 2.49 | 1.20 | 0.28 | -0.29 | 0.38 | 2.88 | 2.28 | 2.55 | 0.01 | 0.01 | 0.09 | 1.415 | 0.908 | 103.95 | 17.6 |
| 11.4 | 0.64 | 2.59 | 1.50 | 0.19 | -0.02 | 0.14 | 2.64 | 2.27 | 2.43 | -0.05 | -0.22 | 0.12 | 1.498 | 0.816 | 94.25 | 14.4 |
| 11.5 | 1.33 | 2.61 | 1.46 | 0.19 | 0.16 | 0.11 | 2.68 | 2.54 | 2.49 | -0.06 | -0.21 | 0.05 | 1.571 | 0.818 | 95.33 | 14.2 |
| 11.6 | 1.24 | 2.58 | 1.66 | 0.23 | 0.11 | 0.05 | 3.08 | 2.51 | 2.41 | 0.08 | -0.23 | -0.03 | 1.590 | 0.839 | 98.65 | 14.7 |
| 11.7 | 1.26 | 2.56 | 1.66 | 0.05 | 0.17 | 0.12 | 2.83 | 2.75 | 2.62 | 0.10 | -0.28 | 0.04 | 1.599 | 0.855 | 101.39 | 15.0 |
| 11.8 | 1.45 | 2.39 | 1.72 | 0.09 | 0.27 | 0.07 | 2.86 | 2.92 | 2.42 | -0.04 | -0.30 | -0.02 | 1.606 | 0.851 | 101.78 | 14.8 |
| 11.9 | 1.58 | 2.09 | 1.86 | 0.04 | 0.32 | 0.11 | 3.20 | 2.98 | 2.74 | 0.04 | -0.24 | -0.05 | 1.635 | 0.910 | 109.73 | 16.0 |
| 12.0 | 1.49 | 2.04 | 1.75 | -0.06 | 0.30 | 0.13 | 3.12 | 2.70 | 2.62 | 0.00 | -0.21 | 0.03 | 1.593 | 0.883 | 107.39 | 15.3 |
| 12.1 | 1.42 | 2.16 | 1.83 | 0.09 | 0.32 | 0.13 | 3.34 | 2.74 | 2.94 | -0.11 | -0.26 | -0.07 | 1.629 | 0.923 | 113.21 | 16.3 |
| 12.2 | 1.49 | 2.32 | 1.82 | -0.03 | 0.36 | 0.18 | 3.16 | 2.80 | 3.05 | -0.13 | -0.22 | 0.07 | 1.646 | 0.912 | 112.79 | 16.3 |
| 12.3 | 1.63 | 2.14 | 1.67 | 0.11 | 0.32 | 0.09 | 3.25 | 2.97 | 2.88 | -0.20 | -0.08 | 0.08 | 1.635 | 0.928 | 115.72 | 16.3 |
| 12.4 | 1.48 | 2.01 | 1.69 | 0.21 | 0.36 | 0.13 | 3.68 | 3.16 | 3.12 | -0.07 | -0.13 | 0.06 | 1.654 | 1.004 | 126.22 | 18.0 |
| 12.5 | 1.23 | 1.79 | 1.50 | 0.10 | 0.29 | 0.13 | 3.76 | 2.90 | 2.98 | -0.03 | -0.18 | 0.22 | 1.590 | 1.011 | 128.14 | 17.8 |
| 12.6 | 1.02 | 2.01 | 1.68 | 0.12 | 0.48 | -0.07 | 3.72 | 3.07 | 3.13 | -0.09 | -0.22 | 0.17 | 1.618 | 1.023 | 130.63 | 18.5 |
| 12.7 | 1.01 | 1.91 | 1.64 | 0.04 | 0.53 | -0.11 | 3.52 | 3.10 | 3.30 | -0.05 | -0.09 | 0.05 | 1.606 | 1.029 | 132.49 | 18.6 |
| 13.0 | 0.40 | 1.24 | 0.80 | 0.13 | 0.51 | -0.04 | 3.28 | 3.17 | 3.06 | -0.04 | 0.05 | -0.10 | 1.429 | 1.109 | 146.11 | 20.3 |
| 13.5 | 0.56 | 1.28 | 0.69 | 0.23 | 0.34 | 0.03 | 3.38 | 2.96 | 3.04 | -0.13 | 0.18 | -0.23 | 1.429 | 1.094 | 149.66 | 19.7 |
| 14.0 | -0.10 | 1.22 | 0.58 | 0.26 | 0.35 | 0.28 | 2.97 | 3.02 | 2.68 | -0.08 | 0.27 | -0.05 | 1.325 | 1.090 | 154.68 | 20.6 |
| 14.5 | 0.06 | 0.94 | 0.41 | 0.29 | 0.15 | 0.23 | 2.54 | 2.78 | 2.68 | 0.10 | 0.29 | 0.12 | 1.260 | 1.057 | 155.38 | 19.7 |
| 15.0 | -0.11 | 0.44 | 0.37 | 0.02 | -0.12 | 0.02 | 2.60 | 2.88 | 2.65 | 0.13 | 0.13 | 0.13 | 1.215 | 1.116 | 169.61 | 21.1 |
| 15.5 | -0.25 | 0.41 | 0.04 | 0.20 | 0.13 | 0.04 | 2.30 | 2.90 | 2.52 | 0.17 | 0.15 | 0.04 | 1.149 | 1.120 | 175.94 | 22.4 |
| 16.0 | -0.38 | -0.04 | -0.07 | 0.11 | -0.10 | -0.03 | 2.08 | 2.53 | 2.34 | 0.05 | 0.15 | 0.07 | 1.040 | 1.113 | 180.57 | 23.1 |
| 16.5 | -0.30 | -0.14 | -0.17 | 0.07 | -0.03 | -0.04 | 2.10 | 2.64 | 2.19 | 0.20 | 0.11 | 0.09 | 1.028 | 1.123 | 187.80 | 23.6 |
| 17.0 | -0.58 | -0.35 | -0.43 | -0.03 | -0.06 | 0.08 | 1.98 | 2.26 | 2.11 | 0.18 | 0.14 | 0.05 | 0.926 | 1.144 | 197.14 | 26.3 |
| 17.5 | -0.57 | -0.45 | -0.48 | 0.01 | -0.03 | 0.06 | 1.74 | 2.28 | 1.95 | 0.22 | -0.03 | 0.04 | 0.881 | 1.129 | 200.22 | 27.1 |
| 18.0 | -0.62 | -0.51 | -0.37 | -0.04 | 0.05 | -0.03 | 1.42 | 1.89 | 1.50 | 0.10 | 0.01 | 0.04 | 0.767 | 1.044 | 190.51 | 27.4 |
| 18.5 | -0.51 | -0.53 | -0.33 | -0.06 | 0.01 | -0.02 | 1.24 | 1.66 | 1.40 | 0.11 | 0.06 | 0.10 | 0.722 | 0.991 | 185.81 | 27.0 |
| 19.0 | -0.44 | -0.54 | -0.36 | -0.07 | 0.02 | -0.08 | 1.04 | 1.43 | 1.30 | 0.05 | 0.07 | -0.01 | 0.667 | 0.943 | 181.58 | 27.5 |
| 19.5 | -0.35 | -0.41 | -0.36 | -0.02 | -0.02 | -0.03 | 0.90 | 1.21 | 1.08 | 0.03 | 0.08 | 0.01 | 0.613 | 0.865 | 171.05 | 27.0 |
| 20.0 | -0.26 | -0.48 | -0.24 | -0.04 | -0.04 | -0.05 | 0.91 | 1.11 | 0.99 | 0.06 | 0.05 | 0.02 | 0.603 | 0.831 | 168.50 | 25.9 |
| 20.5 | -0.29 | -0.39 | -0.28 | -0.04 | -0.01 | -0.08 | 0.79 | 1.01 | 0.90 | 0.04 | 0.01 | -0.02 | 0.564 | 0.798 | 165.72 | 26.9 |
| 21.0 | -0.26 | -0.35 | -0.21 | -0.08 | 0.01 | -0.04 | 0.68 | 0.82 | 0.81 | -0.03 | 0.03 | -0.02 | 0.520 | 0.738 | 157.03 | 27.3 |
| 21.5 | -0.17 | -0.32 | -0.20 | -0.04 | -0.03 | -0.03 | 0.60 | 0.73 | 0.73 | -0.02 | 0.04 | -0.02 | 0.499 | 0.692 | 150.75 | 26.8 |
| 22.0 | -0.12 | -0.26 | -0.15 | -0.03 | -0.01 | 0.01 | 0.55 | 0.66 | 0.62 | -0.02 | 0.02 | 0.01 | 0.478 | 0.636 | 141.78 | 26.1 |
| 22.5 | -0.06 | -0.19 | -0.07 | -0.03 | -0.04 | -0.01 | 0.52 | 0.57 | 0.61 | -0.01 | 0.02 | -0.01 | 0.483 | 0.583 | 133.04 | 24.0 |
| 23.0 | -0.02 | -0.10 | -0.03 | 0.00 | -0.02 | 0.00 | 0.47 | 0.53 | 0.54 | -0.03 | 0.03 | 0.00 | 0.484 | 0.533 | 124.23 | 22.1 |
| 23.5 | 0.00 | -0.03 | -0.01 | -0.02 | -0.04 | 0.00 | 0.42 | 0.46 | 0.52 | -0.01 | 0.00 | -0.03 | 0.475 | 0.491 | 116.92 | 21.5 |
| 24.0 | 0.03 | 0.00 | 0.02 | -0.01 | -0.01 | 0.00 | 0.42 | 0.41 | 0.46 | -0.01 | -0.01 | 0.02 | 0.471 | 0.454 | 110.52 | 20.6 |
| 24.5 | 0.03 | 0.02 | 0.04 | 0.00 | -0.02 | -0.01 | 0.33 | 0.38 | 0.39 | -0.02 | 0.00 | 0.00 | 0.447 | 0.411 | 102.04 | 21.0 |
| 25.0 | 0.11 | 0.04 | 0.07 | 0.01 | -0.02 | 0.00 | 0.34 | 0.34 | 0.39 | 0.00 | 0.01 | -0.02 | 0.467 | 0.381 | 96.53 | 18.8 |

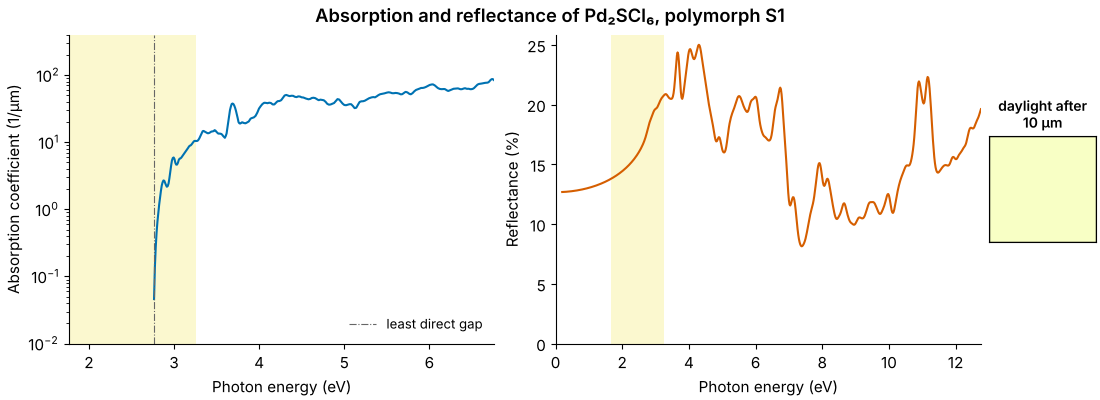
The absorption coefficient of the mean permittivity (left), and the reflectance face on as a mean over polarisations, smoothed by 0.05 eV (middle), moved up by 1.23 eV to HSE06's gap. Yellow marks the visible range. The square is the colour of daylight after 10 µm of the crystal, with no loss to reflection.

Daylight that has passed 10 µm of the crystal has the CIELAB coordinates L* 100, a* -14, b* 29, which is yellow-green. With no shift it has L* 0, a* 0, b* 0, which is black. Daylight and the eye are the CIE's standards, D65 and the observer of 1931.

These are the most prominent peaks of the mean ε₂ between bands below 13 eV, after smoothing by 0.1 eV. The shares are those of the transitions within 0.25 eV of each, by the shells on which they start and end.

| Energy (eV) | ε₂ | Largest shares |
| --- | --- | --- |
| 4.30 | 4.90 | Pd d → Pd d 32%, Pd d → Cl p 23% and Cl p → Pd d 14% |
| 5.94 | 4.13 | Cl p → Pd d 28%, Cl p → Cl p 20% and Pd d → Cl p 13% |
| 7.96 | 2.54 | Pd d → Cl p 20%, Pd d → Pd p 15% and Cl p → Cl p 11% |
| 10.92 | 3.79 | Cl p → Cl p 20%, Pd d → Cl p 11% and Cl p → S p 9% |

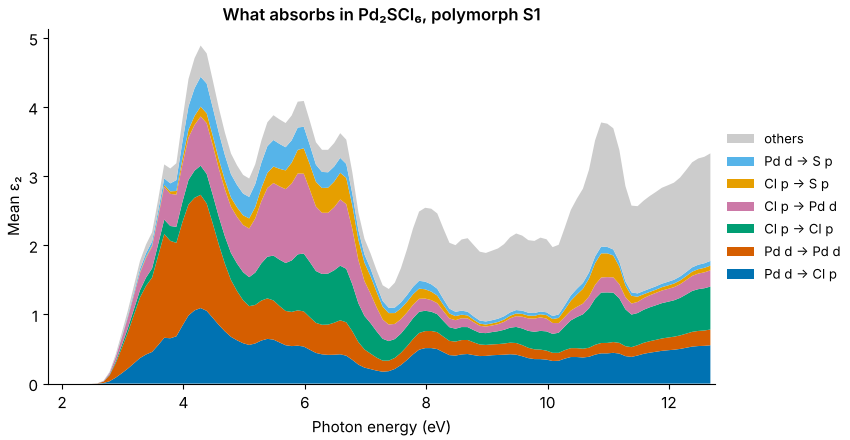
The mean ε₂, moved up by 1.23 eV to HSE06's gap, smoothed by 0.1 eV and split by the shells on which its transitions start and end. The shares are those at the coarser mesh's points, by the states' weights in the atoms' spheres.

#### Energy loss and films

A fast electron loses energy in proportion to −Im(1/ε), which peaks at a plasmon, where ε₁ passes through zero. A peak at which ε₁ stays far from zero comes from transitions between bands, and the main plasmon can lie above the range shown. Local fields, which are left out, move such peaks, and transitions above 30 eV count here only by their static part. The curve is highest near the end of its range, and isn't reliable there, since local fields can damp such a rise strongly and the calculated bands are running out.

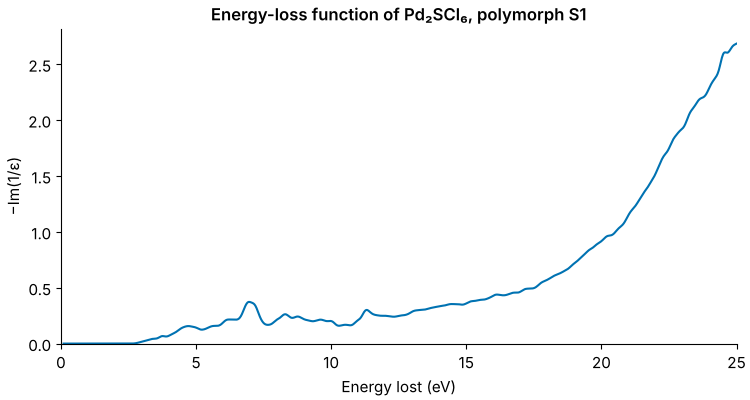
The loss function of the mean permittivity, as fast electrons would see it at small angles, moved up by 1.23 eV to HSE06's gap, smoothed by 0.1 eV.

A free-standing film of thickness d passes the share |(1 − r²) e^(iδ) / (1 − r² e^(2iδ))|² of the light, with r = (√ε − 1)/(√ε + 1) and δ = 2π √ε d/λ. The table gives it in %, for the mean permittivity.

| Wavelength (nm) | 50 nm | 200 nm | 1000 nm |
| --- | --- | --- | --- |
| 193 | 3.8 | 0.0 | 0.0 |
| 248 | 14.1 | 0.1 | 0.0 |
| 355 | 31.8 | 3.6 | 0.0 |
| 405 | 41.1 | 18.6 | 0.2 |
| 486 | 51.8 | 96.6 | 61.0 |
| 589 | 58.8 | 55.4 | 58.9 |
| 656 | 63.0 | 62.1 | 70.9 |
| 1064 | 80.3 | 81.2 | 99.6 |
| 1550 | 89.4 | 60.0 | 73.2 |
| 2500 | 95.6 | 66.1 | 68.5 |

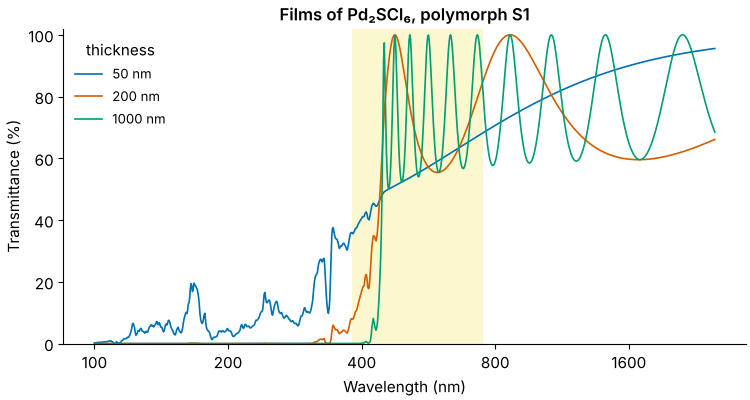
The transmittance of free-standing films of fine grains, with their interference fringes, moved up by 1.23 eV to HSE06's gap. Yellow marks the visible range.

#### Refractive index

Under the gap the principal indices are the roots of the tensor's eigenvalues, and the birefringence is the greatest less the least. The lattice's part, which lowers the index in the infrared, is left out.

| Wavelength (nm) | Least | Middle | Greatest | Mean | Birefringence |
| --- | --- | --- | --- | --- | --- |
| 486 | 2.238 | 2.329 | 2.490 | 2.352 | 0.252 |
| 589 | 2.154 | 2.206 | 2.367 | 2.242 | 0.213 |
| 656 | 2.127 | 2.171 | 2.329 | 2.209 | 0.203 |
| 1064 | 2.067 | 2.101 | 2.250 | 2.140 | 0.183 |
| 1550 | 2.051 | 2.083 | 2.229 | 2.121 | 0.178 |
| 2500 | 2.042 | 2.074 | 2.218 | 2.111 | 0.176 |
| 5000 | 2.038 | 2.069 | 2.213 | 2.107 | 0.175 |

The Abbe number is (n₅₈₉ − 1)/(n₄₈₆ − n₆₅₆) = 1.2423/0.14328 = 9. Infrared phonons and excitons, which are missing, would both lower it.

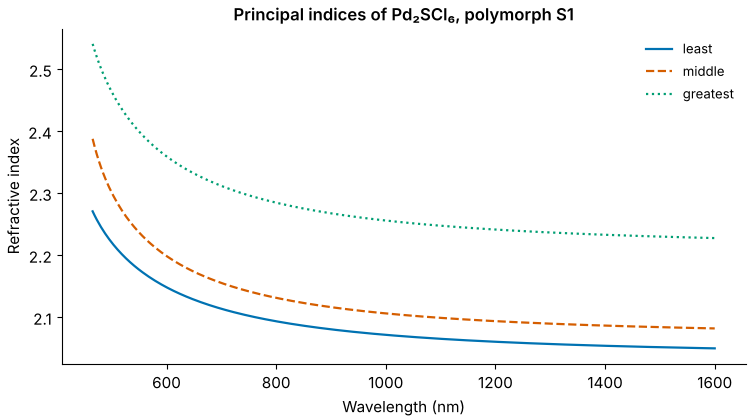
The three principal refractive indices where the crystal doesn't absorb by direct transitions, moved up by 1.23 eV to HSE06's gap. The lattice's part is left out.

Up to 2.07 eV the mean permittivity fits Sellmeier's form n² = 2.7765 + 1.6616 λ²/(λ² − 0.09161), with λ in µm, and misses by 3.2e-04 as a root mean square. From it come the group index, n − λ dn/dλ, and the dispersion of the group velocity, λ³/(2πc²) d²n/dλ². The lattice's part, which turns the dispersion negative in the infrared, is left out.

| Wavelength (nm) | Index | Group index | Dispersion (fs²/mm) |
| --- | --- | --- | --- |
| 656 | 2.211 | 2.469 | 1189 |
| 1064 | 2.141 | 2.215 | 465 |
| 1550 | 2.122 | 2.155 | 278 |
| 2500 | 2.113 | 2.124 | 161 |

#### Excitons

The gap is indirect, so this is the exciton between the two band edges, and not the one that light makes directly. The band structure's run gave the edges' curvatures along x, y and z, as inverse masses in units of the free electron's: 0.010, 0.462, 0.346 for holes and 0.058, 0.215, 0.173 for electrons. Their means are 0.273 and 0.149, so the reduced mass is μ = 1/(0.273 + 0.149) = 2.373. With the electronic permittivity ε = 4.44, the hydrogen model binds an exciton by 13.606 eV × μ/ε² = 1640 meV, at a radius of 0.529 Å × ε/μ = 1.0 Å. That radius is under 8 Å, the least at which the model is trusted here, so the number only says that the exciton is tightly bound.

#### As a solar absorber

A film of thickness d with a mirror behind it absorbs the share 1 − exp(−2αd) of each energy in the standard spectrum AM1.5G (ASTM G173, 1000 W/m²), which gives its short-circuit current J. Its dark current is taken as the emission of a perfect absorber with its gap of 2.7415 eV, without spin–orbit coupling, at 300 K: J₀ = 2πq (kT)³ (x² + 2x + 2) exp(−x)/(h³c²) = 2.76e-40 mA/cm², with q the electron's charge and x the gap over kT. So a weak edge lowers the current, and isn't allowed to raise the open-circuit voltage, V = kT ln(J/J₀ + 1)/q. The efficiency is the greatest power on the diode's curve, J × V × the fill factor, over the sunlight's. All the sunlight above the gap would give 3.6 mA/cm² and 8.1%, which is Shockley and Queisser's limit. Defects, reflection and transport are left out.

| Thickness (nm) | J (mA/cm²) | Share of the light above the gap (%) | V (V) | Fill factor | Efficiency (%) |
| --- | --- | --- | --- | --- | --- |
| 50 | 1.46 | 41 | 2.365 | 0.940 | 3.3 |
| 100 | 2.05 | 57 | 2.373 | 0.940 | 4.6 |
| 200 | 2.55 | 71 | 2.379 | 0.941 | 5.7 |
| 500 | 2.98 | 83 | 2.383 | 0.941 | 6.7 |
| 1000 | 3.16 | 88 | 2.385 | 0.941 | 7.1 |
| 2000 | 3.26 | 90 | 2.385 | 0.941 | 7.3 |
| 5000 | 3.34 | 93 | 2.386 | 0.941 | 7.5 |

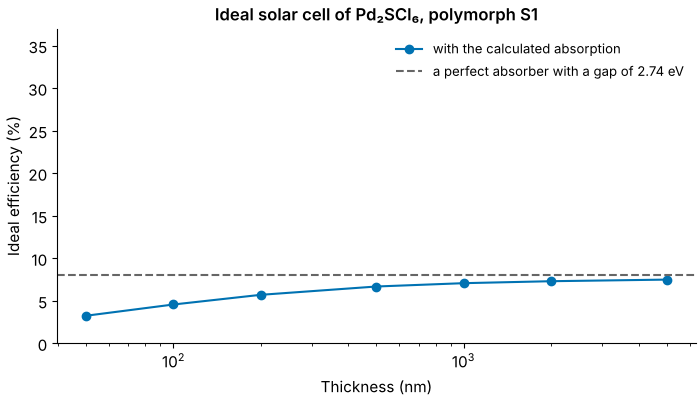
An ideal solar cell's efficiency against the film's thickness, with two passes of the light and a perfect absorber's dark current.

#### Error bars

Each value was found again from the coarser mesh's spectrum, and with the gap raised by its own error bar. Its error bar is the root of the sum of the two changes' squares. That covers the sampling of the Brillouin zone alone. The last column has each value with r²SCAN+rVV10's own gap, and so shows how much it hangs on the functional. Neither covers excitons, local fields or the lattice's motion.

|  | Finer mesh | Coarser mesh | Gap raised by its error bar | ± | With no shift |
| --- | --- | --- | --- | --- | --- |
| Mean electronic permittivity after the shift | 4.438 | 4.435 | 4.427 | 0.011 | 5.297 |
| Least principal permittivity | 4.149 | 4.151 | 4.139 | 0.009 | 4.892 |
| Greatest principal permittivity | 4.889 | 4.886 | 4.876 | 0.012 | 5.903 |
| Mean index at 589 nm | 2.2423 | 2.2412 | 2.2376 | 0.0048 | – |
| Birefringence at 589 nm without local fields | 0.2133 | 0.2133 | 0.2120 | 0.0013 | – |
| Abbe number | 8.7 | 8.7 | 8.9 | 0.2 | – |
| Energy at which absorption first reaches 1 per µm (eV) | 2.820 | 2.821 | 2.839 | 0.019 | 1.611 |
| Absorption 0.5 eV above the least direct gap (1/µm) | 10.42 | 11.41 | 10.49 | 0.99 | 6.27 |
| Absorption 1 eV above the least direct gap (1/µm) | 19.14 | 23.96 | 19.24 | 4.82 | 12.36 |
| Ideal solar efficiency of a 500 nm film (%) | 6.69 | 6.64 | 6.42 | 0.27 | 27.62 |
| Ideal solar efficiency of a 2 µm film (%) | 7.31 | 7.28 | 7.01 | 0.30 | 29.97 |
| Solar limit of a perfect absorber with the same gap (%) | 8.09 | 8.09 | 7.74 | 0.35 | 32.00 |
| Reflectance at 589 nm (%) | 14.67 | 14.66 | 14.61 | 0.07 | 21.94 |

The error bar of HSE06's gaps is the 0.0197 eV between its two meshes, and covers the mesh alone.

#### Limits

The shift rests on HSE06. Another hybrid can give another gap, which the error bars don't cover.

The exciton's radius is too small for the hydrogen model, so its binding is only a rough size.

Local fields differ between the axes, so they can change the birefringence by far more than its error bar here. A self-consistent response to a field includes them, and this spectrum doesn't.



Further known sources of error: the limited number of empty bands.

## Carrier masses of Pd2SCl6 (S1)

The bands are VASP's, in r²SCAN, with a Hubbard U where the polymorph has one.

The values are those of state S1, which stands for the polymorph.

### The bands

The cell, in Å, is the one relaxed in r²SCAN+rVV10, with 18 atoms. Tensors below are in its Cartesian frame, directions in square brackets are the nearest short multiples of its vectors, within 8°, and k-points are fractions of its reciprocal vectors.

```
    7.4802    -0.0182     0.0298
   -0.6371     7.8076     0.0446
   -1.0874    -1.3765     7.8712
```

The density was found in r²SCAN without spin–orbit coupling, in VASP, with plane waves to 500 eV on a 4×4×4 mesh. rVV10, which serves the forces, is left out.

VASP printed these iterations, with the energy, its change and the residuals:

```
       N       E                     dE             d eps       ncg     rms          rms(c)
DAV:   1    -0.183932378831E+03   -0.18393E+03   -0.40087E+00  9984   0.108E+01    0.348E+00
DAV:   2    -0.183885300585E+03    0.47078E-01   -0.25702E-01 11280   0.609E+00    0.210E+00
DAV:   3    -0.183886308193E+03   -0.10076E-02   -0.73191E-02 11384   0.286E+00    0.108E+00
DAV:   4    -0.183889029955E+03   -0.27218E-02   -0.14098E-02 11448   0.718E-01    0.336E-01
DAV:   5    -0.183889083255E+03   -0.53300E-04   -0.22486E-03 11640   0.423E-01    0.125E-01
DAV:   6    -0.183889050439E+03    0.32816E-04   -0.45804E-04 11032   0.187E-01    0.833E-02
DAV:   7    -0.183889057893E+03   -0.74540E-05   -0.71373E-05  5448   0.566E-02    0.390E-02
DAV:   8    -0.183889061789E+03   -0.38965E-05   -0.36458E-05  4656   0.717E-02    0.828E-03
DAV:   9    -0.183889064000E+03   -0.22104E-05   -0.21006E-05  4608   0.379E-02
   1 F= -.18388906E+03 E0= -.18388906E+03  d E =-.331575E-30
```

Transport needs the bands' slopes within a few kT of each edge, which a uniform mesh smooths over where a valley is narrow. So the levels were found on a 6×6×6 mesh, and its spacing was then halved, up to three times, wherever a band bends sharply near an edge. That gave 174 distinct k-points, 112 of them on the uniform mesh. 15 valence and 6 conduction bands come within 1.2 eV of the edges, and BoltzTraP2 fitted each by a Fourier series that reaches 87 Å in real space. The density, the levels and the fit took 1928 s on 16 CPUs (Intel Xeon).

These are the levels in eV that VASP returned at the 160 k-points that come nearest to either edge, with the nearest first. V1 is the highest valence level and C1 the lowest conduction level.

| k | V3 | V2 | V1 | C1 | C2 | C3 |
| --- | --- | --- | --- | --- | --- | --- |
| (0, 0, 0) | 1.1082 | 1.1577 | 1.4286 | 3.0101 | 3.1130 | 3.1693 |
| (0.167, 0, 0) | 1.1374 | 1.1580 | 1.4256 | 2.9888 | 3.1095 | 3.1921 |
| (0.167, −0.333, −0.333) | 1.1690 | 1.2166 | 1.3091 | 2.9363 | 3.3338 | 3.3673 |
| (0.333, 0, 0) | 1.1566 | 1.2033 | 1.4208 | 2.9587 | 3.1078 | 3.2386 |
| (0.5, 0, 0) | 1.1619 | 1.2256 | 1.4197 | 2.9575 | 3.0916 | 3.2719 |
| (0.167, −0.167, −0.333) | 1.1572 | 1.2521 | 1.3068 | 2.9419 | 3.2242 | 3.3307 |
| (0.333, −0.167, 0) | 1.1371 | 1.1868 | 1.4189 | 2.9538 | 3.1534 | 3.2733 |
| (0.167, −0.333, −0.167) | 1.1564 | 1.2413 | 1.2949 | 2.9458 | 3.2880 | 3.3577 |
| (0.167, −0.333, 0.5) | 1.1331 | 1.2266 | 1.3299 | 2.9468 | 3.3438 | 3.3651 |
| (0.167, −0.167, 0.5) | 1.1721 | 1.2141 | 1.2892 | 2.9474 | 3.2517 | 3.3359 |
| (0.167, 0, −0.167) | 1.1535 | 1.1589 | 1.4115 | 2.9920 | 3.1189 | 3.2097 |
| (0.167, −0.167, 0.167) | 1.1193 | 1.1532 | 1.4106 | 2.9750 | 3.1865 | 3.2600 |
| (0.167, −0.167, 0) | 1.1355 | 1.1487 | 1.4105 | 2.9670 | 3.1570 | 3.2662 |
| (0.333, 0, −0.167) | 1.1597 | 1.2271 | 1.4104 | 2.9681 | 3.1207 | 3.2496 |
| (0, 0.333, 0.333) | 1.1347 | 1.2371 | 1.3178 | 2.9529 | 3.3296 | 3.4093 |
| (0.333, −0.167, 0.167) | 1.1475 | 1.1919 | 1.4076 | 2.9636 | 3.1671 | 3.2766 |
| (0.5, 0.167, 0) | 1.1464 | 1.2270 | 1.4075 | 2.9599 | 3.0931 | 3.3289 |
| (0.167, −0.167, −0.167) | 1.1507 | 1.1964 | 1.3760 | 2.9545 | 3.1775 | 3.2968 |
| (0.333, −0.333, 0) | 1.1234 | 1.2129 | 1.3499 | 2.9561 | 3.1788 | 3.3802 |
| (0, 0, 0.167) | 1.1329 | 1.1674 | 1.4046 | 3.0142 | 3.1311 | 3.1831 |
| (0.167, −0.333, 0) | 1.1464 | 1.2038 | 1.3279 | 2.9569 | 3.2536 | 3.3528 |
| (0, 0.333, 0.167) | 1.1603 | 1.2414 | 1.2866 | 2.9570 | 3.2867 | 3.4010 |
| (0.5, 0, 0.167) | 1.1618 | 1.2485 | 1.4044 | 2.9825 | 3.0928 | 3.2736 |
| (0, 0.167, −0.167) | 1.1477 | 1.1671 | 1.4041 | 3.0013 | 3.1647 | 3.2638 |
| (0.333, −0.167, −0.167) | 1.1418 | 1.2230 | 1.3963 | 2.9579 | 3.1703 | 3.2861 |
| (0.167, 0.5, 0) | 1.1397 | 1.2359 | 1.2462 | 2.9584 | 3.2748 | 3.4039 |
| (0.167, 0.5, −0.167) | 1.1624 | 1.2011 | 1.2903 | 2.9586 | 3.2737 | 3.4224 |
| (0, 0.5, 0.167) | 1.1574 | 1.2144 | 1.2985 | 2.9591 | 3.3358 | 3.3960 |
| (0.333, −0.167, −0.333) | 1.1527 | 1.2646 | 1.3431 | 2.9592 | 3.2003 | 3.3073 |
| (0, 0.5, 0) | 1.1684 | 1.2001 | 1.2577 | 2.9594 | 3.3312 | 3.3793 |
| (0.333, −0.167, 0.5) | 1.1706 | 1.2712 | 1.2916 | 2.9596 | 3.2162 | 3.3103 |
| (0, 0.5, 0.333) | 1.1615 | 1.2309 | 1.3449 | 2.9604 | 3.3628 | 3.4055 |
| (0.167, 0.5, −0.333) | 1.1476 | 1.2308 | 1.3339 | 2.9614 | 3.2991 | 3.4365 |
| (0.167, −0.333, 0.333) | 1.1434 | 1.1805 | 1.3684 | 2.9625 | 3.3136 | 3.3560 |
| (0.333, −0.333, −0.167) | 1.1377 | 1.2470 | 1.3235 | 2.9631 | 3.1927 | 3.3835 |
| (0.167, 0.5, 0.167) | 1.1435 | 1.2134 | 1.2970 | 2.9638 | 3.2948 | 3.4052 |
| (0, 0.5, 0.5) | 1.1547 | 1.1987 | 1.3590 | 2.9641 | 3.3827 | 3.3981 |
| (0.333, 0.5, 0) | 1.1104 | 1.2441 | 1.2721 | 2.9642 | 3.1659 | 3.4572 |
| (0.167, −0.333, 0.167) | 1.1488 | 1.1748 | 1.3633 | 2.9647 | 3.2657 | 3.3522 |
| (0.333, 0, 0.167) | 1.1575 | 1.2169 | 1.3960 | 2.9732 | 3.1307 | 3.2420 |
| (0.5, 0.167, 0.167) | 1.1353 | 1.2486 | 1.3960 | 2.9911 | 3.0962 | 3.3189 |
| (0.167, 0, 0.167) | 1.1511 | 1.1757 | 1.3950 | 2.9945 | 3.1451 | 3.1952 |
| (0, 0.333, 0.5) | 1.1463 | 1.2214 | 1.3425 | 2.9667 | 3.3268 | 3.4075 |
| (0, 0.333, 0) | 1.1643 | 1.2336 | 1.3011 | 2.9669 | 3.2422 | 3.3953 |
| (0.333, 0.167, 0) | 1.1590 | 1.2362 | 1.3803 | 2.9672 | 3.0973 | 3.3301 |
| (0.167, −0.167, 0.333) | 1.1215 | 1.1928 | 1.3615 | 2.9675 | 3.2360 | 3.2917 |
| (0.333, −0.167, 0.333) | 1.1666 | 1.2270 | 1.3542 | 2.9676 | 3.2037 | 3.2935 |
| (0.333, −0.333, 0.167) | 1.1289 | 1.2025 | 1.3695 | 2.9679 | 3.1851 | 3.3866 |
| (0, 0.167, 0) | 1.1575 | 1.1785 | 1.3932 | 2.9886 | 3.1429 | 3.2707 |
| (0.167, 0.5, 0.333) | 1.1572 | 1.1871 | 1.3403 | 2.9685 | 3.3220 | 3.4140 |
| (0.167, 0.5, 0.5) | 1.1379 | 1.2174 | 1.3480 | 2.9685 | 3.3224 | 3.4294 |
| (0.5, 0.333, 0) | 1.1133 | 1.2361 | 1.3520 | 2.9694 | 3.0989 | 3.4418 |
| (0.333, −0.333, −0.333) | 1.1571 | 1.2717 | 1.2951 | 2.9698 | 3.2147 | 3.4006 |
| (0.333, 0.333, 0) | 1.1242 | 1.2420 | 1.3217 | 2.9702 | 3.1283 | 3.4510 |
| (0.167, 0.333, 0) | 1.1503 | 1.2496 | 1.2896 | 2.9709 | 3.1998 | 3.4217 |
| (0.167, 0.333, 0.167) | 1.1160 | 1.2332 | 1.3049 | 2.9728 | 3.2444 | 3.4201 |
| (0, 0.167, 0.333) | 1.1732 | 1.2524 | 1.2836 | 2.9735 | 3.2221 | 3.3161 |
| (0.5, 0.167, −0.167) | 1.1686 | 1.2498 | 1.3878 | 2.9819 | 3.0923 | 3.3404 |
| (0.167, 0.167, −0.167) | 1.1670 | 1.2147 | 1.3877 | 3.0068 | 3.1313 | 3.2816 |
| (0.333, −0.333, 0.5) | 1.1845 | 1.2322 | 1.3135 | 2.9749 | 3.2238 | 3.4123 |
| (0.5, 0.5, 0) | 1.0901 | 1.2623 | 1.2850 | 2.9760 | 3.1022 | 3.4970 |
| (0, 0.333, −0.167) | 1.1623 | 1.2152 | 1.3510 | 2.9767 | 3.2452 | 3.3932 |
| (0.333, 0.5, −0.167) | 1.1329 | 1.2594 | 1.2731 | 2.9780 | 3.1668 | 3.4643 |
| (0.333, −0.333, 0.333) | 1.1503 | 1.2160 | 1.3584 | 2.9784 | 3.2112 | 3.4007 |
| (0, 0.333, −0.333) | 1.1732 | 1.1986 | 1.3692 | 2.9788 | 3.2899 | 3.3978 |
| (0, 0.167, 0.167) | 1.1682 | 1.2190 | 1.3481 | 2.9791 | 3.1719 | 3.2938 |
| (0.333, 0, 0.5) | 1.1565 | 1.2762 | 1.3071 | 2.9795 | 3.1855 | 3.2808 |
| (0.167, 0.333, 0.333) | 1.1243 | 1.2220 | 1.3240 | 2.9802 | 3.2840 | 3.4172 |
| (0.333, 0.5, 0.167) | 1.1113 | 1.2341 | 1.3010 | 2.9808 | 3.1780 | 3.4573 |
| (0.333, 0, −0.333) | 1.1624 | 1.2615 | 1.3622 | 2.9809 | 3.1532 | 3.2693 |
| (0.333, 0, 0.333) | 1.1626 | 1.2490 | 1.3419 | 2.9816 | 3.1804 | 3.2602 |
| (0, 0.167, 0.5) | 1.1293 | 1.2410 | 1.2927 | 2.9832 | 3.2421 | 3.3157 |
| (0.167, 0.333, −0.167) | 1.1718 | 1.2477 | 1.3259 | 2.9843 | 3.1938 | 3.4211 |
| (0.167, 0.167, 0) | 1.1637 | 1.2145 | 1.3754 | 2.9882 | 3.1249 | 3.2848 |
| (0.167, 0, 0.5) | 1.1505 | 1.2472 | 1.2664 | 2.9862 | 3.1979 | 3.2468 |
| (0.333, 0.167, 0.167) | 1.1379 | 1.2368 | 1.3720 | 2.9874 | 3.1267 | 3.3336 |
| (0.333, 0.167, −0.167) | 1.1784 | 1.2619 | 1.3715 | 2.9886 | 3.0990 | 3.3295 |
| (0.333, 0.333, 0.167) | 1.1072 | 1.2357 | 1.3281 | 2.9898 | 3.1538 | 3.4384 |
| (0.167, 0.167, 0.167) | 1.1570 | 1.2286 | 1.3437 | 2.9914 | 3.1657 | 3.2940 |
| (0.167, 0, −0.333) | 1.1462 | 1.2136 | 1.3499 | 2.9919 | 3.1592 | 3.2362 |
| (0.167, 0, 0.333) | 1.1618 | 1.2170 | 1.3190 | 2.9921 | 3.1992 | 3.2195 |
| (0.167, 0.333, 0.5) | 1.1703 | 1.1998 | 1.3415 | 2.9924 | 3.2780 | 3.4200 |
| (0.333, 0.333, −0.167) | 1.1690 | 1.2781 | 1.3071 | 2.9926 | 3.1212 | 3.4504 |
| (0, 0.167, −0.333) | 1.1360 | 1.1890 | 1.3667 | 3.0008 | 3.2183 | 3.2824 |
| (0.167, 0.333, −0.333) | 1.1646 | 1.2481 | 1.3524 | 2.9963 | 3.2355 | 3.4205 |
| (0.5, 0.333, −0.167) | 1.1433 | 1.2462 | 1.3528 | 2.9963 | 3.0927 | 3.4477 |
| (0.417, −0.083, −0.417) | 1.1592 | 1.2852 | 1.3359 | 2.9967 | 3.1349 | 3.2913 |
| (0.333, 0.5, −0.333) | 1.1826 | 1.2358 | 1.3090 | 2.9971 | 3.1908 | 3.4748 |
| (0.417, −0.083, 0.5) | 1.1624 | 1.2953 | 1.3111 | 2.9971 | 3.1365 | 3.2949 |
| (0.417, −0.167, −0.417) | 1.1583 | 1.2843 | 1.3266 | 2.9977 | 3.1437 | 3.3199 |
| (0.167, 0.167, 0.333) | 1.1439 | 1.2406 | 1.3103 | 2.9979 | 3.2210 | 3.3063 |
| (0.417, −0.167, 0.5) | 1.1677 | 1.2934 | 1.3026 | 2.9982 | 3.1447 | 3.3258 |
| (0.417, −0.333, −0.25) | 1.1395 | 1.2725 | 1.3200 | 2.9989 | 3.1411 | 3.4160 |
| (0.167, 0.167, −0.333) | 1.1661 | 1.2182 | 1.3618 | 3.0197 | 3.1832 | 3.2869 |
| (0.333, 0.5, 0.333) | 1.1382 | 1.2257 | 1.3296 | 3.0008 | 3.2030 | 3.4625 |
| (0.417, −0.25, −0.333) | 1.1509 | 1.2789 | 1.3320 | 3.0009 | 3.1470 | 3.3634 |
| (0.5, 0, 0.333) | 1.1668 | 1.2839 | 1.3601 | 3.0246 | 3.0876 | 3.2819 |
| (0.5, 0.333, 0.167) | 1.1171 | 1.2591 | 1.3373 | 3.0021 | 3.1010 | 3.4344 |
| (0.5, 0.167, 0.333) | 1.1513 | 1.2769 | 1.3585 | 3.0388 | 3.0905 | 3.3184 |
| (0.417, −0.25, −0.417) | 1.1603 | 1.2864 | 1.3089 | 3.0043 | 3.1509 | 3.3713 |
| (0.417, 0, −0.417) | 1.1625 | 1.2906 | 1.3357 | 3.0046 | 3.1260 | 3.2882 |
| (0, 0, 0.5) | 1.1781 | 1.2131 | 1.2591 | 3.0048 | 3.1977 | 3.2260 |
| (0.417, 0, 0.5) | 1.1604 | 1.2948 | 1.3184 | 3.0050 | 3.1296 | 3.2853 |
| (0.417, −0.25, 0.5) | 1.1748 | 1.2818 | 1.3016 | 3.0052 | 3.1523 | 3.3782 |
| (0.333, 0.5, 0.5) | 1.1667 | 1.2316 | 1.3269 | 3.0054 | 3.2129 | 3.4732 |
| (0.417, −0.417, −0.25) | 1.1393 | 1.2800 | 1.2887 | 3.0078 | 3.1344 | 3.4639 |
| (0.5, 0.5, 0.167) | 1.1122 | 1.2623 | 1.2995 | 3.0083 | 3.0970 | 3.4962 |
| (0.167, 0.167, 0.5) | 1.1571 | 1.2262 | 1.3132 | 3.0087 | 3.2279 | 3.3018 |
| (0.417, −0.333, −0.333) | 1.1516 | 1.2843 | 1.3039 | 3.0096 | 3.1480 | 3.4215 |
| (0.333, 0.167, 0.333) | 1.1465 | 1.2493 | 1.3455 | 3.0100 | 3.1696 | 3.3379 |
| (0, 0, 0.333) | 1.1528 | 1.2194 | 1.3254 | 3.0114 | 3.1738 | 3.2116 |
| (0.417, −0.333, −0.417) | 1.1664 | 1.2827 | 1.2948 | 3.0146 | 3.1542 | 3.4290 |
| (0.333, 0.333, 0.333) | 1.1388 | 1.2378 | 1.3288 | 3.0161 | 3.1838 | 3.4272 |
| (0.417, −0.333, 0.5) | 1.1816 | 1.2658 | 1.3050 | 3.0161 | 3.1569 | 3.4354 |
| (0.417, 0.5, −0.25) | 1.1445 | 1.2735 | 1.2890 | 3.0173 | 3.1217 | 3.4890 |
| (0.333, 0.167, −0.333) | 1.1789 | 1.2835 | 1.3439 | 3.0207 | 3.1328 | 3.3281 |
| (0.5, 0.25, 0.333) | 1.1476 | 1.2771 | 1.3415 | 3.0477 | 3.0940 | 3.3742 |
| (0.333, 0.167, 0.5) | 1.1583 | 1.2664 | 1.3261 | 3.0203 | 3.1737 | 3.3254 |
| (0.417, −0.417, 0.333) | 1.1525 | 1.2467 | 1.3352 | 3.0206 | 3.1449 | 3.4733 |
| (0.5, 0.083, 0.417) | 1.1618 | 1.2885 | 1.3408 | 3.0419 | 3.0820 | 3.2894 |
| (0.417, −0.417, −0.333) | 1.1564 | 1.2791 | 1.2904 | 3.0207 | 3.1429 | 3.4689 |
| (0.417, 0.083, −0.417) | 1.1679 | 1.2979 | 1.3290 | 3.0212 | 3.1178 | 3.2974 |
| (0.417, 0.083, 0.5) | 1.1610 | 1.2913 | 1.3242 | 3.0215 | 3.1240 | 3.2909 |
| (0.333, 0.333, −0.333) | 1.1899 | 1.2751 | 1.3233 | 3.0231 | 3.1526 | 3.4443 |
| (0.5, 0.167, −0.333) | 1.1828 | 1.2922 | 1.3379 | 3.0283 | 3.0924 | 3.3419 |
| (0.5, 0.167, 0.417) | 1.1595 | 1.2840 | 1.3375 | 3.0510 | 3.0865 | 3.3229 |
| (0.417, 0.417, −0.25) | 1.1615 | 1.2771 | 1.3005 | 3.0246 | 3.1063 | 3.4863 |
| (0.5, 0, 0.417) | 1.1658 | 1.2953 | 1.3354 | 3.0366 | 3.0812 | 3.2883 |
| (0.417, −0.417, −0.417) | 1.1764 | 1.2650 | 1.2986 | 3.0274 | 3.1519 | 3.4751 |
| (0.333, 0.333, 0.5) | 1.1596 | 1.2497 | 1.3304 | 3.0275 | 3.1897 | 3.4322 |
| (0.417, 0.25, 0.417) | 1.1573 | 1.2681 | 1.3332 | 3.0487 | 3.1249 | 3.3800 |
| (0.417, −0.417, 0.5) | 1.1849 | 1.2541 | 1.3087 | 3.0295 | 3.1565 | 3.4790 |
| (0.5, 0.333, 0.25) | 1.1307 | 1.2716 | 1.3283 | 3.0313 | 3.0982 | 3.4327 |
| (0.417, 0.5, −0.333) | 1.1687 | 1.2692 | 1.2967 | 3.0327 | 3.1318 | 3.4929 |
| (0.417, 0.5, 0.333) | 1.1428 | 1.2516 | 1.3219 | 3.0330 | 3.1390 | 3.4885 |
| (0.417, 0.333, 0.333) | 1.1409 | 1.2622 | 1.3274 | 3.0446 | 3.1236 | 3.4348 |
| (0.5, 0.417, −0.25) | 1.1460 | 1.2605 | 1.3243 | 3.0342 | 3.0909 | 3.4863 |
| (0.417, 0.167, 0.5) | 1.1631 | 1.2847 | 1.3272 | 3.0400 | 3.1211 | 3.3285 |
| (0.5, 0.25, 0.417) | 1.1589 | 1.2808 | 1.3266 | 3.0602 | 3.0927 | 3.3784 |
| (0.417, 0.25, 0.5) | 1.1662 | 1.2762 | 1.3262 | 3.0529 | 3.1232 | 3.3854 |
| (0.5, 0.333, −0.333) | 1.1783 | 1.2766 | 1.3261 | 3.0480 | 3.0942 | 3.4505 |
| (0.417, 0.333, 0.417) | 1.1566 | 1.2618 | 1.3249 | 3.0532 | 3.1312 | 3.4369 |
| (0.5, 0.083, −0.417) | 1.1718 | 1.3029 | 1.3237 | 3.0384 | 3.0840 | 3.3018 |
| (0.5, 0.417, 0.25) | 1.1291 | 1.2743 | 1.3038 | 3.0378 | 3.0957 | 3.4776 |
| (0.5, 0.083, 0.5) | 1.1632 | 1.2992 | 1.3225 | 3.0443 | 3.0802 | 3.2958 |
| (0.417, 0.167, −0.417) | 1.1748 | 1.2997 | 1.3224 | 3.0400 | 3.1120 | 3.3364 |
| (0.5, 0, 0.5) | 1.1621 | 1.3022 | 1.3222 | 3.0404 | 3.0780 | 3.2944 |
| (0.417, 0.333, 0.5) | 1.1709 | 1.2666 | 1.3219 | 3.0569 | 3.1309 | 3.4425 |
| (0.5, 0.5, 0.25) | 1.1324 | 1.2662 | 1.3063 | 3.0399 | 3.0921 | 3.4967 |
| (0.417, 0.5, 0.417) | 1.1641 | 1.2511 | 1.3197 | 3.0405 | 3.1486 | 3.4928 |
| (0.417, 0.5, −0.417) | 1.1861 | 1.2576 | 1.3047 | 3.0405 | 3.1440 | 3.4963 |
| (0.5, 0.167, 0.5) | 1.1664 | 1.2930 | 1.3207 | 3.0525 | 3.0862 | 3.3297 |
| (0.5, 0.333, 0.333) | 1.1461 | 1.2777 | 1.3199 | 3.0571 | 3.0950 | 3.4337 |
| (0.417, 0.25, −0.417) | 1.1819 | 1.2913 | 1.3199 | 3.0531 | 3.1122 | 3.3933 |
| (0.417, 0.417, 0.333) | 1.1393 | 1.2582 | 1.3173 | 3.0419 | 3.1311 | 3.4746 |
| (0.417, 0.417, 0.417) | 1.1583 | 1.2556 | 1.3193 | 3.0500 | 3.1401 | 3.4781 |
| (0.417, 0.5, 0.5) | 1.1826 | 1.2517 | 1.3122 | 3.0428 | 3.1509 | 3.4964 |
| (0.5, 0.417, −0.333) | 1.1670 | 1.2702 | 1.3167 | 3.0614 | 3.0909 | 3.4885 |
| (0.5, 0.167, −0.417) | 1.1787 | 1.3071 | 1.3111 | 3.0448 | 3.0894 | 3.3368 |
| (0.417, 0.333, −0.417) | 1.1875 | 1.2779 | 1.3166 | 3.0564 | 3.1199 | 3.4490 |

BoltzTraP2 returned 1.4287 eV for the valence band's top and 2.9327 eV for the conduction band's bottom. Their difference is a gap of 1.504 eV, against 1.519 eV in the run that relaxed the cell, which had rVV10 and other settings. A semilocal gap is too narrow, and a hybrid functional widens it by mixing in exact exchange. In separate runs in our DFT code, the dielectric-dependent hybrid of r²SCAN made this state's gap 1.869 eV wider than r²SCAN did, so for transport the two sides were moved that much further apart. That matters only for carriers that heat excites across it, and leaves the masses as they are.

A series can swing between its points, so 40 further k-points beside the edges were calculated and kept out of the fit:

| k | V1 calculated | V1 fitted | C1 calculated | C1 fitted |
| --- | --- | --- | --- | --- |
| (0.005, −0.012, −0.007) | 1.4283 | 1.4284 | 3.0098 | 3.0098 |
| (−0.026, −0.009, 0.019) | 1.4283 | 1.4283 | 3.0098 | 3.0097 |
| (−0.016, 0.032, −0.047) | 1.4272 | 1.4273 | 3.0096 | 3.0097 |
| (−0.068, 0.059, 0.038) | 1.4241 | 1.4246 | 2.9975 | 2.9991 |
| (0.171, −0.012, −0.007) | 1.4271 | 1.4269 | 2.9861 | 2.9865 |
| (0.14, −0.009, 0.019) | 1.4263 | 1.4263 | 2.9937 | 2.9939 |
| (0.15, 0.032, −0.047) | 1.4229 | 1.4230 | 2.9958 | 2.9950 |
| (0.099, 0.059, 0.038) | 1.4138 | 1.4145 | 3.0030 | 3.0022 |
| (0.171, −0.345, 0.493) | 1.3334 | 1.3332 | 2.9486 | 2.9489 |
| (0.14, −0.342, −0.481) | 1.3298 | 1.3304 | 2.9466 | 2.9460 |
| (0.15, −0.302, 0.453) | 1.3385 | 1.3377 | 2.9516 | 2.9504 |
| (0.099, −0.274, −0.462) | 1.3131 | 1.3129 | 2.9468 | 2.9451 |
| (0.171, −0.345, −0.341) | 1.3115 | 1.3113 | 2.9373 | 2.9378 |
| (0.14, −0.342, −0.315) | 1.3103 | 1.3095 | 2.9374 | 2.9367 |
| (0.15, −0.302, −0.38) | 1.3089 | 1.3077 | 2.9351 | 2.9345 |
| (0.099, −0.274, −0.295) | 1.2994 | 1.2997 | 2.9405 | 2.9385 |
| (0.171, −0.345, −0.174) | 1.2906 | 1.2919 | 2.9456 | 2.9458 |
| (0.14, −0.342, −0.148) | 1.2884 | 1.2902 | 2.9477 | 2.9476 |
| (0.15, −0.302, −0.214) | 1.2996 | 1.3014 | 2.9419 | 2.9411 |
| (0.099, −0.274, −0.129) | 1.3206 | 1.3177 | 2.9538 | 2.9527 |
| (0.171, −0.178, 0.493) | 1.2937 | 1.2942 | 2.9463 | 2.9461 |
| (0.14, −0.175, −0.481) | 1.2885 | 1.2872 | 2.9484 | 2.9479 |
| (0.15, −0.135, 0.453) | 1.2942 | 1.2947 | 2.9599 | 2.9604 |
| (0.099, −0.108, −0.462) | 1.2715 | 1.2681 | 2.9681 | 2.9698 |
| (0.171, −0.178, −0.341) | 1.3014 | 1.3033 | 2.9394 | 2.9391 |
| (0.14, −0.175, −0.315) | 1.3072 | 1.3073 | 2.9445 | 2.9438 |
| (0.15, −0.135, −0.38) | 1.2868 | 1.2905 | 2.9488 | 2.9502 |
| (0.099, −0.108, −0.295) | 1.3299 | 1.3260 | 2.9690 | 2.9710 |
| (0.338, −0.012, −0.007) | 1.4228 | 1.4226 | 2.9576 | 2.9576 |
| (0.307, −0.009, 0.019) | 1.4215 | 1.4214 | 2.9618 | 2.9616 |
| (0.317, 0.032, −0.047) | 1.4166 | 1.4167 | 2.9624 | 2.9623 |
| (0.265, 0.059, 0.038) | 1.4058 | 1.4064 | 2.9737 | 2.9729 |
| (0.338, −0.178, −0.007) | 1.4158 | 1.4161 | 2.9536 | 2.9536 |
| (0.307, −0.175, 0.019) | 1.4174 | 1.4175 | 2.9548 | 2.9546 |
| (0.317, −0.135, −0.047) | 1.4219 | 1.4215 | 2.9539 | 2.9538 |
| (0.265, −0.108, 0.038) | 1.4269 | 1.4261 | 2.9614 | 2.9616 |
| (−0.495, −0.012, −0.007) | 1.4196 | 1.4196 | 2.9576 | 2.9576 |
| (0.474, −0.009, 0.019) | 1.4195 | 1.4195 | 2.9578 | 2.9577 |
| (0.484, 0.032, −0.047) | 1.4172 | 1.4172 | 2.9592 | 2.9595 |
| (0.432, 0.059, 0.038) | 1.4132 | 1.4131 | 2.9600 | 2.9605 |

Over all the bands, weighted by how near each level is to its edge, the root mean square miss is 1.6 meV. The series overshoots the calculated edges by 4 meV at most.

### Valleys and band edges

A valley is a minimum of a band's distance from the gap. Minima with a barrier of under 15 meV between them count as one valley, which is placed at a point of symmetry if it holds one, and its depth is that of its lowest point. These lie within 0.3 eV of their edge. Copies are those that symmetry makes, less any that are joined in that way, and more copies or bands hold more carriers at the same energy.

| Carriers | k | Depth (eV) | Copies | Bands |
| --- | --- | --- | --- | --- |
| holes | (0, 0, 0) | 0.000 | 1 | 1 |
| holes | (0.5, 0.5, 0.5) | 0.236 | 1 | 1 |
| holes | (0, 0.5, 0.5) | 0.299 | 1 | 1 |
| electrons | (0.167, −0.271, −0.354) | 0.000 | 2 | 1 |
| electrons | (0.5, 0, 0.5) | 0.145 | 1 | 1 |
| electrons | (0, 0, 0) | 0.237 | 1 | 1 |

The highest valence band is 0.18 eV wide among the calculated points, and the lowest conduction band 0.15 eV.

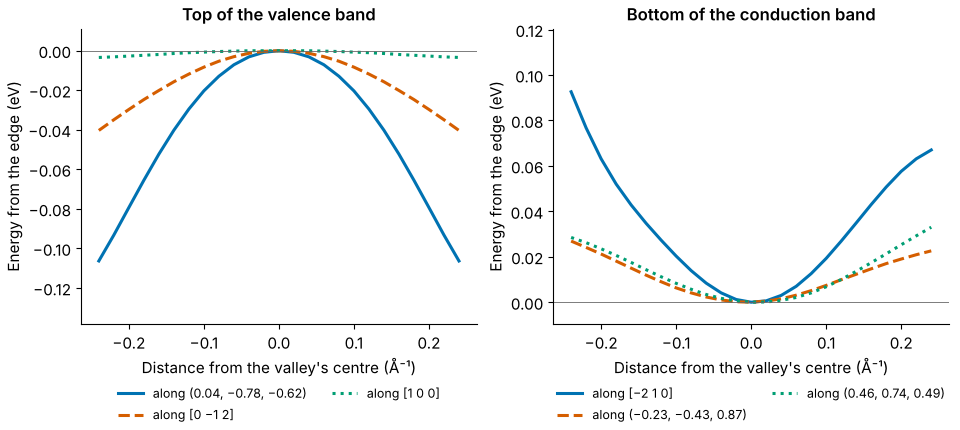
The interpolated bands of Pd2SCl6 (S1) near each edge, in r²SCAN, along the three principal axes of that side's conductivity. Thick lines are the band at the edge, and thin ones any of the next three that come into view. The two panels have their own scales.

The band at the holes' edge, in eV from that edge, through k = (0, 0, 0):

| Distance (Å⁻¹) | Along (0.04, −0.78, −0.62) | Along [0 −1 2] | Along [1 0 0] |
| --- | --- | --- | --- |
| −0.24 | −0.1064 | −0.0404 | −0.0035 |
| −0.22 | −0.0933 | −0.0350 | −0.0032 |
| −0.20 | −0.0794 | −0.0298 | −0.0028 |
| −0.18 | −0.0656 | −0.0248 | −0.0024 |
| −0.16 | −0.0524 | −0.0202 | −0.0020 |
| −0.14 | −0.0403 | −0.0158 | −0.0015 |
| −0.12 | −0.0296 | −0.0119 | −0.0011 |
| −0.10 | −0.0204 | −0.0084 | −0.0008 |
| −0.08 | −0.0130 | −0.0054 | −0.0005 |
| −0.06 | −0.0072 | −0.0031 | −0.0003 |
| −0.04 | −0.0032 | −0.0014 | −0.0001 |
| −0.02 | −0.0009 | −0.0004 | −0.0001 |
| 0.00 | −0.0001 | −0.0001 | −0.0001 |
| 0.02 | −0.0009 | −0.0004 | −0.0001 |
| 0.04 | −0.0032 | −0.0014 | −0.0001 |
| 0.06 | −0.0072 | −0.0031 | −0.0003 |
| 0.08 | −0.0130 | −0.0054 | −0.0005 |
| 0.10 | −0.0204 | −0.0084 | −0.0008 |
| 0.12 | −0.0296 | −0.0119 | −0.0011 |
| 0.14 | −0.0403 | −0.0158 | −0.0015 |
| 0.16 | −0.0524 | −0.0202 | −0.0020 |
| 0.18 | −0.0656 | −0.0248 | −0.0024 |
| 0.20 | −0.0794 | −0.0298 | −0.0028 |
| 0.22 | −0.0933 | −0.0350 | −0.0032 |
| 0.24 | −0.1064 | −0.0404 | −0.0035 |

Its rise is its mean move away from the gap at ±0.04 Å⁻¹, and a parabola has m/mₑ = 3.81 eV Å² × k² over that rise. These masses are the fitted series' at this one point, and the next section's average over all the warm carriers. A rise that is smaller than the fit's miss of 1.6 meV gives only a rough one.

| Along | Rise (meV) | Mass (mₑ) |
| --- | --- | --- |
| (0.04, −0.78, −0.62) | 3.10 | 2.0 |
| [0 −1 2] | 1.30 | 4.7 |
| [1 0 0] | 0.00 | flat |

The band at the electrons' edge, in eV from that edge, through k = (0.167, −0.271, −0.354):

| Distance (Å⁻¹) | Along [−2 1 0] | Along (−0.23, −0.43, 0.87) | Along (0.46, 0.74, 0.49) |
| --- | --- | --- | --- |
| −0.24 | 0.0926 | 0.0269 | 0.0285 |
| −0.22 | 0.0767 | 0.0241 | 0.0262 |
| −0.20 | 0.0631 | 0.0212 | 0.0235 |
| −0.18 | 0.0520 | 0.0181 | 0.0206 |
| −0.16 | 0.0428 | 0.0150 | 0.0175 |
| −0.14 | 0.0347 | 0.0119 | 0.0143 |
| −0.12 | 0.0273 | 0.0090 | 0.0112 |
| −0.10 | 0.0203 | 0.0063 | 0.0083 |
| −0.08 | 0.0139 | 0.0041 | 0.0057 |
| −0.06 | 0.0084 | 0.0023 | 0.0034 |
| −0.04 | 0.0041 | 0.0010 | 0.0017 |
| −0.02 | 0.0012 | 0.0002 | 0.0006 |
| 0.00 | 0.0000 | 0.0000 | 0.0000 |
| 0.02 | 0.0006 | 0.0005 | 0.0001 |
| 0.04 | 0.0030 | 0.0015 | 0.0008 |
| 0.06 | 0.0070 | 0.0031 | 0.0021 |
| 0.08 | 0.0126 | 0.0051 | 0.0041 |
| 0.10 | 0.0193 | 0.0074 | 0.0068 |
| 0.12 | 0.0269 | 0.0099 | 0.0100 |
| 0.14 | 0.0349 | 0.0123 | 0.0136 |
| 0.16 | 0.0430 | 0.0147 | 0.0174 |
| 0.18 | 0.0507 | 0.0170 | 0.0213 |
| 0.20 | 0.0576 | 0.0190 | 0.0253 |
| 0.22 | 0.0631 | 0.0209 | 0.0292 |
| 0.24 | 0.0670 | 0.0226 | 0.0330 |

Its rises and masses are found in the same way. A rise that is smaller than the fit's miss gives only a rough mass.

| Along | Rise (meV) | Mass (mₑ) |
| --- | --- | --- |
| [−2 1 0] | 3.55 | 1.7 |
| (−0.23, −0.43, 0.87) | 1.25 | 4.9 |
| (0.46, 0.74, 0.49) | 1.25 | 4.9 |

### Effective masses

The mass that counts for conduction averages over every valley and band that the carriers occupy. With one time τ between collisions, σ = ne²τ/m, so the calculated σ/τ and n give the tensor 1/m without any knowledge of τ.

For holes at 300 K, BoltzTraP2 returned these densities and conductivities, with σ/τ in 10¹⁶ S/(m s):

| Fermi level into the band (eV) | Holes per cm³ | xx | xy | xz | yy | yz | zz |
| --- | --- | --- | --- | --- | --- | --- | --- |
| −0.270 | 1.42×10¹⁶ | 0.0016 | −0.0003 | −0.0004 | 0.0117 | 0.0033 | 0.0102 |
| −0.250 | 3.07×10¹⁶ | 0.0035 | −0.0007 | −0.0009 | 0.0254 | 0.0072 | 0.0220 |
| −0.230 | 6.66×10¹⁶ | 0.0075 | −0.0015 | −0.0020 | 0.0550 | 0.0157 | 0.0478 |
| −0.210 | 1.44×10¹⁷ | 0.0163 | −0.0033 | −0.0044 | 0.1193 | 0.0339 | 0.1035 |
| −0.190 | 3.13×10¹⁷ | 0.0354 | −0.0071 | −0.0095 | 0.2584 | 0.0735 | 0.2244 |
| −0.170 | 6.78×10¹⁷ | 0.0766 | −0.0153 | −0.0207 | 0.5600 | 0.1593 | 0.4862 |
| −0.150 | 1.47×10¹⁸ | 0.1660 | −0.0332 | −0.0448 | 1.2128 | 0.3451 | 1.0531 |
| −0.130 | 3.18×10¹⁸ | 0.3594 | −0.0720 | −0.0968 | 2.6242 | 0.7468 | 2.2788 |
| −0.110 | 6.87×10¹⁸ | 0.7767 | −0.1561 | −0.2089 | 5.6660 | 1.6133 | 4.9217 |
| −0.090 | 1.48×10¹⁹ | 1.6726 | −0.3382 | −0.4485 | 12.1783 | 3.4714 | 10.5852 |
| −0.070 | 3.16×10¹⁹ | 3.5757 | −0.7324 | −0.9526 | 25.9277 | 7.4080 | 22.5665 |
| −0.050 | 6.65×10¹⁹ | 7.5306 | −1.5817 | −1.9783 | 54.1369 | 15.5452 | 47.2511 |

Between those rows, the 1.0×10¹⁷ holes per cm³ of a net doping of 10¹⁷ have this σ/τ, in the same unit:

```
    0.011301    -0.002258    -0.003048
   -0.002258     0.082583     0.023492
   -0.003048     0.023492     0.071696
```

Dividing by ne²/mₑ = 0.2818, also in that unit, gives 1/m in 1/mₑ:

```
    0.04010    -0.00801    -0.01082
   -0.00801     0.29306     0.08337
   -0.01082     0.08337     0.25443
```

Its principal masses are 2.8 along (−0.04, 0.78, 0.62), 5.3 along [0 −1 2] and 25 along [1 0 0]. The conductivity mass of grains side by side is their harmonic mean, 5.11 mₑ. The Fermi level lies 0.219 eV from the edge, inside the gap, where one parabolic band of free electrons would hold 5.15×10¹⁵ per cm³. The density-of-states mass is therefore (1.00×10¹⁷/5.15×10¹⁵)^(2/3) = 7.22 mₑ.

With four different tenths of the k-points left out of the fit, though never the two at the edges, the conductivity mass is 5.098, 5.077, 5.087 and 5.052. Its largest change, 0.054 mₑ, is taken as the error from the sampling.

For electrons at 300 K, BoltzTraP2 returned these densities and conductivities, with σ/τ in 10¹⁶ S/(m s):

| Fermi level into the band (eV) | Electrons per cm³ | xx | xy | xz | yy | yz | zz |
| --- | --- | --- | --- | --- | --- | --- | --- |
| −0.290 | 1.16×10¹⁶ | 0.0051 | −0.0021 | −0.0002 | 0.0029 | −0.0001 | 0.0018 |
| −0.270 | 2.52×10¹⁶ | 0.0111 | −0.0046 | −0.0004 | 0.0062 | −0.0002 | 0.0039 |
| −0.250 | 5.47×10¹⁶ | 0.0240 | −0.0100 | −0.0010 | 0.0134 | −0.0004 | 0.0085 |
| −0.230 | 1.19×10¹⁷ | 0.0521 | −0.0218 | −0.0021 | 0.0291 | −0.0009 | 0.0183 |
| −0.210 | 2.57×10¹⁷ | 0.1128 | −0.0472 | −0.0046 | 0.0631 | −0.0020 | 0.0397 |
| −0.190 | 5.57×10¹⁷ | 0.2445 | −0.1023 | −0.0099 | 0.1368 | −0.0043 | 0.0861 |
| −0.170 | 1.21×10¹⁸ | 0.5299 | −0.2216 | −0.0214 | 0.2964 | −0.0094 | 0.1865 |
| −0.150 | 2.62×10¹⁸ | 1.1478 | −0.4799 | −0.0464 | 0.6420 | −0.0203 | 0.4039 |
| −0.130 | 5.67×10¹⁸ | 2.4839 | −1.0384 | −0.1003 | 1.3890 | −0.0440 | 0.8741 |
| −0.110 | 1.23×10¹⁹ | 5.3656 | −2.2421 | −0.2165 | 2.9986 | −0.0956 | 1.8883 |
| −0.090 | 2.64×10¹⁹ | 11.5442 | −4.8197 | −0.4647 | 6.4430 | −0.2080 | 4.0630 |
| −0.070 | 5.66×10¹⁹ | 24.6286 | −10.2630 | −0.9861 | 13.7067 | −0.4543 | 8.6693 |

Between those rows, the 1.0×10¹⁷ electrons per cm³ of a net doping of 10¹⁷ have this σ/τ, in the same unit:

```
    0.043879    -0.018350    -0.001774
   -0.018350     0.024550    -0.000774
   -0.001774    -0.000774     0.015442
```

Dividing by ne²/mₑ = 0.2818, also in that unit, gives 1/m in 1/mₑ:

```
    0.15571    -0.06512    -0.00630
   -0.06512     0.08712    -0.00275
   -0.00630    -0.00275     0.05480
```

Its principal masses are 5.1 along [2 −1 0], 17 along (−0.23, −0.43, 0.87) and 22 along (0.46, 0.74, 0.49). The conductivity mass of grains side by side is their harmonic mean, 10.1 mₑ. The Fermi level lies 0.234 eV from the edge, inside the gap, where one parabolic band of free electrons would hold 2.89×10¹⁵ per cm³. The density-of-states mass is therefore (1.00×10¹⁷/2.89×10¹⁵)^(2/3) = 10.6 mₑ.

With four different tenths of the k-points left out of the fit, though never the two at the edges, the conductivity mass is 10.14, 9.913, 10.05 and 10.03. Its largest change, 0.17 mₑ, is taken as the error from the sampling. BoltzTraP2's four fits and sums, for both carriers, took 17 s on 4 CPUs (AMD EPYC).

Hotter carriers reach further from the edge, where a band is no longer a parabola and other valleys begin:

| Carriers | T (K) | Lightest | Middle | Heaviest | Conductivity mass | Density-of-states mass |
| --- | --- | --- | --- | --- | --- | --- |
| holes | 300 | 2.78 | 5.31 | 25.3 | 5.11 | 7.22 |
| holes | 600 | 4.46 | 9.07 | 26.5 | 8.06 | 6.73 |
| holes | 900 | 6.83 | 14.1 | 29.4 | 11.9 | 6.50 |
| electrons | 300 | 5.12 | 17.3 | 22.4 | 10.1 | 10.6 |
| electrons | 600 | 7.39 | 25.0 | over 30 | 14.5 | 8.78 |
| electrons | 900 | 8.52 | 26.1 | over 30 | 16.4 | 7.37 |

### The undoped crystal

A band holds carriers as N = 2(m kT/2πħ²)^(3/2) levels at its edge would, with m the density-of-states mass above. Heat then excites nᵢ = √(N_c N_v) exp(−E_g/2kT) of each kind. The gap is 1.504 + 1.869 = 3.373 eV, with the correction from the dielectric-dependent hybrid of r²SCAN, and is kept at its value for atoms at rest. Hybrids differ in how much exact exchange they mix in, and so in the gap. In the calculation of this polymorph's optics, HSE06 widens it by 2.741 − 1.508 = 1.233 eV. That would multiply nᵢ at 300 K by exp((1.869 − 1.233) eV/2kT), which is about 2.2×10⁵, and shows how uncertain nᵢ is.

| T (K) | N_c (per cm³) | N_v (per cm³) | E_g/2kT | nᵢ (per cm³) | Fermi level above the valence top (eV) |
| --- | --- | --- | --- | --- | --- |
| 300 | 8.67×10²⁰ | 4.87×10²⁰ | 65.24 | 3.02×10⁻⁸ | 1.679 |
| 600 | 1.85×10²¹ | 1.24×10²¹ | 32.62 | 1.03×10⁷ | 1.676 |
| 900 | 2.61×10²¹ | 2.16×10²¹ | 21.75 | 8.54×10¹¹ | 1.679 |

### Limits

A mass's error bar is its largest change when a tenth of the k-points is left out of the fit. That covers the sampling alone, and not the functional or the model. Spin–orbit coupling is left out of S1, though heavy elements make up much of a band edge in the run that relaxed the cell, so that side's mass is uncertain. No Boltzmann mobility is given for holes. The holes' conductivity mass is over 3 electron masses, so they would go only about an atomic spacing between collisions, and band transport doesn't describe them. No Boltzmann mobility is given for electrons. The electrons' conductivity mass is over 3 electron masses, so they would go only about an atomic spacing between collisions, and band transport doesn't describe them. Whether the crystal can be doped is a question for its defects.

## Thermoelectric transport in Pd2SCl6 (S1)

The bands are VASP's, in r²SCAN, with a Hubbard U where the polymorph has one.

The values are those of state S1, which stands for the polymorph. The bands, and any rates of scattering, are those of the calculation of the carriers.

### From the bands alone

The Seebeck coefficient S is the mean entropy that a carrier takes with it, over its charge. It depends on how the time between collisions changes with energy, and not on its size, so with few carriers, all of one kind, the bands nearly settle it. Rigid bands are filled to each doping. Two simple models show how much it hangs on the scattering: one time for all carriers, and a rate in proportion to the density of states, as sound waves give. σ/τ is the conductivity for each second of that one time. A mean S is tr(σS)/tr σ, in which each direction counts by its conductivity, so off-diagonal terms can put it outside the three entries shown. The second model's rate can turn the sign of S, which is that model's doing and no prediction. Where heat excites about as many carriers as the doping gives, electrons and holes cancel in S, which then hangs on the gap and on the ratio of their times.

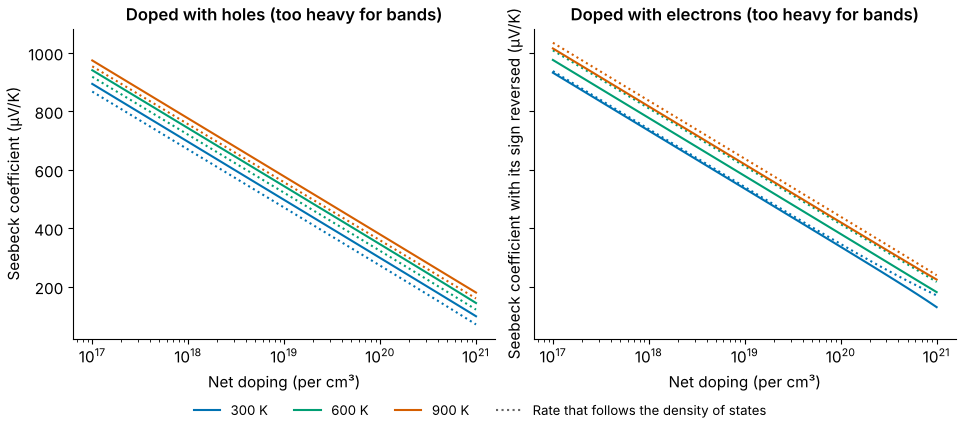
The Seebeck coefficient of Pd2SCl6 (S1) from its bands alone, for grains side by side. Solid lines give every carrier the same time between collisions, and dotted ones a rate of scattering in proportion to the density of states. Where the carriers are too heavy for bands, the values are only formal.

With holes, which are too heavy for band transport, so that these are formal values, BoltzTraP2's sums give the following, with S in μV/K:

| T (K) | Net doping per cm³ | Fermi level into the band (eV) | S xx | S yy | S zz | Mean S | Mean S in the second model | σ/τ (S/(m s)) |
| --- | --- | --- | --- | --- | --- | --- | --- | --- |
| 300 | 10¹⁷ | −0.219 | +932 | +884 | +896 | +894 | +868 | 5.52×10¹⁴ |
| 300 | 3×10¹⁷ | −0.191 | +837 | +789 | +801 | +799 | +773 | 1.66×10¹⁵ |
| 300 | 10¹⁸ | −0.160 | +733 | +686 | +698 | +695 | +669 | 5.52×10¹⁵ |
| 300 | 3×10¹⁸ | −0.132 | +639 | +591 | +603 | +601 | +575 | 1.66×10¹⁶ |
| 300 | 10¹⁹ | −0.100 | +535 | +487 | +499 | +497 | +471 | 5.51×10¹⁶ |
| 300 | 3×10¹⁹ | −0.071 | +440 | +392 | +405 | +402 | +376 | 1.65×10¹⁷ |
| 300 | 10²⁰ | −0.039 | +337 | +288 | +300 | +298 | +272 | 5.43×10¹⁷ |
| 300 | 3×10²⁰ | −0.006 | +244 | +193 | +205 | +203 | +177 | 1.58×10¹⁸ |
| 300 | 10²¹ | +0.041 | +148 | +87 | +98 | +99 | +71 | 4.53×10¹⁸ |
| 600 | 10¹⁷ | −0.487 | +1001 | +929 | +937 | +941 | +918 | 3.50×10¹⁴ |
| 600 | 3×10¹⁷ | −0.430 | +906 | +834 | +842 | +846 | +824 | 1.05×10¹⁵ |
| 600 | 10¹⁸ | −0.368 | +802 | +730 | +739 | +742 | +720 | 3.50×10¹⁵ |
| 600 | 3×10¹⁸ | −0.311 | +708 | +636 | +644 | +648 | +625 | 1.05×10¹⁶ |
| 600 | 10¹⁹ | −0.249 | +604 | +532 | +540 | +544 | +521 | 3.49×10¹⁶ |
| 600 | 3×10¹⁹ | −0.192 | +509 | +437 | +445 | +449 | +427 | 1.04×10¹⁷ |
| 600 | 10²⁰ | −0.128 | +406 | +333 | +341 | +345 | +323 | 3.43×10¹⁷ |
| 600 | 3×10²⁰ | −0.068 | +312 | +237 | +245 | +250 | +227 | 9.92×10¹⁷ |
| 600 | 10²¹ | +0.005 | +209 | +131 | +138 | +144 | +122 | 2.87×10¹⁸ |
| 900 | 10¹⁷ | −0.774 | +1037 | +962 | +966 | +974 | +954 | 2.36×10¹⁴ |
| 900 | 3×10¹⁷ | −0.689 | +942 | +867 | +871 | +879 | +859 | 7.08×10¹⁴ |
| 900 | 10¹⁸ | −0.595 | +839 | +763 | +768 | +776 | +756 | 2.36×10¹⁵ |
| 900 | 3×10¹⁸ | −0.510 | +744 | +669 | +673 | +681 | +661 | 7.08×10¹⁵ |
| 900 | 10¹⁹ | −0.417 | +640 | +565 | +569 | +577 | +557 | 2.36×10¹⁶ |
| 900 | 3×10¹⁹ | −0.331 | +546 | +470 | +475 | +483 | +463 | 7.05×10¹⁶ |
| 900 | 10²⁰ | −0.237 | +442 | +366 | +371 | +379 | +359 | 2.32×10¹⁷ |
| 900 | 3×10²⁰ | −0.149 | +347 | +271 | +275 | +284 | +264 | 6.76×10¹⁷ |
| 900 | 10²¹ | −0.046 | +244 | +166 | +170 | +180 | +160 | 2.02×10¹⁸ |

With four different tenths of the k-points left out of the fit, the mean S at 300 K and 10¹⁹ holes per cm³ is +496.3, +496.8, +496.4 and +494.6.

With electrons, which are too heavy for band transport, so that these are formal values, BoltzTraP2's sums give the following, with S in μV/K:

| T (K) | Net doping per cm³ | Fermi level into the band (eV) | S xx | S yy | S zz | Mean S | Mean S in the second model | σ/τ (S/(m s)) |
| --- | --- | --- | --- | --- | --- | --- | --- | --- |
| 300 | 10¹⁷ | −0.234 | −952 | −913 | −936 | −932 | −938 | 2.80×10¹⁴ |
| 300 | 3×10¹⁷ | −0.206 | −857 | −818 | −841 | −838 | −843 | 8.39×10¹⁴ |
| 300 | 10¹⁸ | −0.175 | −753 | −714 | −737 | −734 | −739 | 2.80×10¹⁵ |
| 300 | 3×10¹⁸ | −0.146 | −659 | −619 | −642 | −639 | −645 | 8.38×10¹⁵ |
| 300 | 10¹⁹ | −0.115 | −555 | −516 | −539 | −535 | −541 | 2.79×10¹⁶ |
| 300 | 3×10¹⁹ | −0.087 | −460 | −421 | −444 | −441 | −447 | 8.34×10¹⁶ |
| 300 | 10²⁰ | −0.055 | −356 | −316 | −339 | −336 | −346 | 2.75×10¹⁷ |
| 300 | 3×10²⁰ | −0.024 | −261 | −220 | −243 | −240 | −258 | 7.96×10¹⁷ |
| 300 | 10²¹ | +0.014 | −155 | −106 | −130 | −130 | −170 | 2.34×10¹⁸ |
| 600 | 10¹⁷ | −0.508 | −997 | −976 | −959 | −976 | −1009 | 1.95×10¹⁴ |
| 600 | 3×10¹⁷ | −0.451 | −902 | −882 | −864 | −881 | −914 | 5.84×10¹⁴ |
| 600 | 10¹⁸ | −0.389 | −798 | −778 | −760 | −777 | −810 | 1.95×10¹⁵ |
| 600 | 3×10¹⁸ | −0.332 | −704 | −683 | −666 | −683 | −716 | 5.84×10¹⁵ |
| 600 | 10¹⁹ | −0.270 | −600 | −580 | −562 | −579 | −612 | 1.94×10¹⁶ |
| 600 | 3×10¹⁹ | −0.213 | −505 | −485 | −467 | −484 | −517 | 5.82×10¹⁶ |
| 600 | 10²⁰ | −0.149 | −401 | −382 | −363 | −380 | −414 | 1.93×10¹⁷ |
| 600 | 3×10²⁰ | −0.090 | −306 | −288 | −266 | −285 | −320 | 5.65×10¹⁷ |
| 600 | 10²¹ | −0.017 | −201 | −190 | −157 | −181 | −216 | 1.74×10¹⁸ |
| 900 | 10¹⁷ | −0.789 | −1015 | −1060 | −982 | −1015 | −1035 | 1.72×10¹⁴ |
| 900 | 3×10¹⁷ | −0.703 | −921 | −965 | −888 | −921 | −940 | 5.17×10¹⁴ |
| 900 | 10¹⁸ | −0.610 | −817 | −861 | −784 | −817 | −836 | 1.72×10¹⁵ |
| 900 | 3×10¹⁸ | −0.525 | −722 | −767 | −689 | −722 | −742 | 5.17×10¹⁵ |
| 900 | 10¹⁹ | −0.431 | −618 | −663 | −585 | −618 | −638 | 1.72×10¹⁶ |
| 900 | 3×10¹⁹ | −0.346 | −524 | −568 | −491 | −524 | −543 | 5.16×10¹⁶ |
| 900 | 10²⁰ | −0.251 | −420 | −466 | −387 | −420 | −439 | 1.71×10¹⁷ |
| 900 | 3×10²⁰ | −0.163 | −324 | −374 | −291 | −326 | −344 | 5.08×10¹⁷ |
| 900 | 10²¹ | −0.057 | −218 | −280 | −185 | −224 | −239 | 1.63×10¹⁸ |

With four different tenths of the k-points left out of the fit, the mean S at 300 K and 10¹⁹ electrons per cm³ is −536.6, −533.9, −535.1 and −534.9.

### Limits

The error bar on a Seebeck coefficient from the bands alone is its largest change when a tenth of the k-points is left out of the fit. That covers the sampling alone, and not the functional or the model. Spin–orbit coupling is left out of S1, though heavy elements make up much of a band edge in the run that relaxed the cell, so that side's mass is uncertain. No power factor is given for holes. The holes' conductivity mass is over 3 electron masses, so they would go only about an atomic spacing between collisions, and band transport doesn't describe them. No power factor is given for electrons. The electrons' conductivity mass is over 3 electron masses, so they would go only about an atomic spacing between collisions, and band transport doesn't describe them. The holes are so heavy that they may hop, and the Seebeck coefficient of a band then doesn't apply. The electrons are so heavy that they may hop, and the Seebeck coefficient of a band then doesn't apply. The bands are taken as rigid, and as they are at 0 K. Whether the crystal can be doped so far, or survives these temperatures, isn't decided here.
